# Simulated properties of Sr4Cu8Si5Se3O24, polymorph S8

The nominal charges in Sr4Cu8Si5Se3O24 are Sr +2, Cu +1, Si +4, Se +4 and O -2. A structure search gave the polymorphs and their orderings their names. “The learned potential” is the interatomic potential of that search. Our DFT code, like VASP, is a plane-wave DFT code. These logs supplement a report on the compound, whose other calculations supply the inputs that aren't derived here.

S8, an ordered state, as relaxed in r²SCAN+rVV10 with no U, in fractional coordinates:
P1; a 7.189, b 7.864, c 11.908, α 71.2, β 86.3, γ 73.4
Sr 0.544 0.753 0.789
Sr 0.944 0.293 0.381
Sr 0.965 0.711 0.487
Sr 0.018 0.853 0.005
Si 0.066 0.972 0.698
Si 0.282 0.250 0.602
Si 0.392 0.316 0.831
Si 0.019 0.592 0.821
Si 0.458 0.923 0.021
Cu 0.705 0.105 0.562
Cu 0.897 0.327 0.748
Cu 0.725 0.302 0.951
Cu 0.215 0.259 0.099
Cu 0.668 0.723 0.249
Cu 0.308 0.886 0.271
Cu 0.445 0.048 0.414
Cu 0.789 0.519 0.057
Se 0.271 0.490 0.242
Se 0.521 0.619 0.512
Se 0.737 0.132 0.206
O 0.539 0.437 0.829
O 0.487 0.100 0.906
O 0.461 0.237 0.513
O 0.078 0.368 0.539
O 0.338 0.339 0.697
O 0.272 0.032 0.674
O 0.053 0.601 0.286
O 0.275 0.252 0.303
O 0.899 0.579 0.715
O 0.867 0.666 0.913
O 0.197 0.502 0.104
O 0.183 0.396 0.888
O 0.311 0.722 0.428
O 0.695 0.583 0.408
O 0.380 0.796 0.966
O 0.291 0.005 0.106
O 0.568 0.814 0.529
O 0.671 0.828 0.088
O 0.934 0.070 0.786
O 0.146 0.745 0.768
O 0.874 0.125 0.081
O 0.721 0.361 0.200
O 0.965 0.996 0.574
O 0.908 0.017 0.317
Sr has 5 to 8 O at 2.38–2.80 Å; Si has 4 O at 1.58–1.67 Å; Cu has 2 or 3 O at 1.78–2.21 Å; Se has 3 O at 1.70–1.77 Å.
By those neighbours, the Sr polyhedra share corners, edges and faces with one another and form sheets; the Si polyhedra share corners with one another and form chains; the Cu polyhedra share corners with one another and form isolated groups; no two Se share an anion. All the bonds between cations and anions together form a three-dimensional network.

A calculation below may use another cell or other axes, or relax the structure again.

## Charges and bonding of Sr4Cu8Si5Se3O24 in polymorph S8

It is one ordered structure, in space group P1.

Bader's analysis divides space at the surfaces across which the electron density has no gradient, so that each nucleus has a basin. The basins were found in the density of all electrons, rebuilt from the projector-augmented waves, with the weights of Yu and Trinkle in critic2. The smooth valence density was then added up in them, since a grid can't resolve the cusps at the nuclei.

The cell has 44 atoms, and these vectors in Å, which fix the axes x, y and z and all fractional coordinates: a₁ = (7.1894, 0.0054, 0.0089); a₂ = (2.2358, 7.5397, -0.0257); a₃ = (0.7515, 3.8245, 11.2524). The density is that of r²SCAN+rVV10 in VASP at 600 eV, on a 3×3×2 mesh of k-points, and is tabulated on a grid of 108×120×180 points.

```
       N       E                     dE             d eps       ncg     rms          rms(c)
DAV:   1    -0.473779545475E+03   -0.47378E+03   -0.13099E+01  5184   0.252E+01    0.214E+01
DAV:   2    -0.473287844209E+03    0.49170E+00   -0.96021E+00  4592   0.355E+01    0.134E+01
DAV:   3    -0.473091133098E+03    0.19671E+00   -0.29536E+00  4448   0.180E+01    0.820E+00
DAV:   4    -0.473098506514E+03   -0.73734E-02   -0.13350E+00  5024   0.143E+01    0.383E+00
DAV:   5    -0.473022926965E+03    0.75580E-01   -0.41745E-01  4880   0.702E+00    0.613E-01
DAV:   6    -0.473035257783E+03   -0.12331E-01   -0.15171E-01  6264   0.178E+00    0.103E+00
DAV:   7    -0.473036781444E+03   -0.15237E-02   -0.25376E-02  5272   0.863E-01    0.746E-01
DAV:   8    -0.473037213449E+03   -0.43200E-03   -0.70526E-03  6432   0.457E-01    0.508E-01
DAV:   9    -0.473037023492E+03    0.18996E-03   -0.23950E-03  6376   0.442E-01    0.310E-01
DAV:  10    -0.473036964532E+03    0.58960E-04   -0.14635E-03  5744   0.297E-01    0.185E-01
DAV:  11    -0.473036970890E+03   -0.63578E-05   -0.40537E-04  5464   0.952E-02    0.141E-01
DAV:  12    -0.473036957249E+03    0.13640E-04   -0.44222E-05  3440   0.534E-02    0.105E-01
DAV:  13    -0.473036944188E+03    0.13062E-04   -0.44303E-05  3504   0.546E-02
   1 F= -.47303694E+03 E0= -.47303694E+03  d E =-.143386E-35
```

This is critic2's table, with the atoms in order of atomic number. Volumes are in bohr³, each of 0.14818 Å³. The last column has the valence electrons in each basin, and the columns cp, ncp and mult, which label the sites, aren't used. Nor are Pop and Lap, the sums of the whole density and its Laplacian, which the cusps spoil.

```
* Integrated atomic properties
# Integrable properties 1 to 4
# Id   cp   ncp   Name  Z   mult     Volume            Pop             Lap          electrons
  1    1    1      O    8   --   1.01548377E+02  9.48987516E+00 -1.57009329E+00  7.48273219E+00
  2    2    2      O    8   --   1.12334395E+02  9.69102813E+00 -1.56418662E-01  7.65825389E+00
  3    3    3      O    8   --   9.74013817E+01  9.43565494E+00  3.08626568E-01  7.43880168E+00
  4    4    4      O    8   --   1.03414520E+02  9.58797068E+00  3.44810333E-02  7.58249887E+00
  5    5    5      O    8   --   1.08168049E+02  9.65009913E+00 -7.90699855E-01  7.66693778E+00
  6    6    6      O    8   --   1.01185888E+02  9.68162370E+00 -5.37538541E-01  7.66033042E+00
  7    7    7      O    8   --   1.02734534E+02  9.16255632E+00 -5.34828443E-01  7.17019124E+00
  8    8    8      O    8   --   8.46306006E+01  9.13069715E+00 -2.57041246E+00  7.14368749E+00
  9    9    9      O    8   --   1.00812170E+02  9.51539849E+00  2.15539535E-01  7.51641608E+00
  10   10   10     O    8   --   9.69301094E+01  9.50769565E+00 -5.73153679E-01  7.51015375E+00
  11   11   11     O    8   --   9.55247706E+01  9.11819904E+00  6.48677874E+00  7.11747936E+00
  12   12   12     O    8   --   9.91479342E+01  9.64993872E+00 -7.70839462E-01  7.64011450E+00
  13   13   13     O    8   --   9.71564420E+01  9.11508009E+00  4.41226360E-01  7.12319326E+00
  14   14   14     O    8   --   9.00523924E+01  9.16566903E+00 -5.64390535E-02  7.15088396E+00
  15   15   15     O    8   --   1.18640177E+02  9.59705208E+00 -1.61104993E-01  7.58264006E+00
  16   16   16     O    8   --   9.43510149E+01  9.43133860E+00  4.54316275E-02  7.43401457E+00
  17   17   17     O    8   --   9.49953045E+01  9.15575766E+00 -2.58628580E+00  7.14369661E+00
  18   18   18     O    8   --   9.58806507E+01  9.45901264E+00  1.01540153E+00  7.46740182E+00
  19   19   19     O    8   --   1.13213336E+02  9.49904210E+00  2.86123788E+00  7.50173095E+00
  20   20   20     O    8   --   1.07520639E+02  9.65368210E+00  3.30892189E-02  7.65020662E+00
  21   21   21     O    8   --   8.96174280E+01  9.10862914E+00  1.82521445E+00  7.11241368E+00
  22   22   22     O    8   --   9.79154725E+01  9.19079144E+00 -6.68881107E-01  7.14052489E+00
  23   23   23     O    8   --   1.04194453E+02  9.48924129E+00 -2.78596937E-01  7.48666071E+00
  24   24   24     O    8   --   1.03661603E+02  9.32263349E+00  1.51815817E+00  7.18302672E+00
  25   25   25     Si   14  --   2.02613732E+01  1.06206477E+01  5.80660635E-01  7.94107205E-01
  26   26   26     Si   14  --   1.96051298E+01  1.05352895E+01  2.42458605E-01  7.81532363E-01
  27   27   27     Si   14  --   1.95030029E+01  1.05740236E+01 -1.45629632E-01  7.61449464E-01
  28   28   28     Si   14  --   1.99798922E+01  1.16972488E+01  7.22255583E-01  7.91779163E-01
  29   29   29     Si   14  --   2.04761824E+01  1.05395363E+01  4.41459086E-01  7.98514402E-01
  30   30   30     Cu   29  --   1.21825797E+02  2.83987066E+01  1.71599579E-01  1.04277514E+01
  31   31   31     Cu   29  --   1.04124325E+02  2.97009359E+01 -2.46348391E+00  1.03524555E+01
  32   32   32     Cu   29  --   1.04177977E+02  2.76327002E+01  1.62500282E-01  1.04245119E+01
  33   33   33     Cu   29  --   1.00564788E+02  3.03067133E+01 -5.73000873E+00  1.02824635E+01
  34   34   34     Cu   29  --   1.00450185E+02  2.78829366E+01 -1.74932568E+00  1.03644663E+01
  35   35   35     Cu   29  --   9.92153490E+01  2.77709342E+01 -1.63736704E+00  1.03750607E+01
  36   36   36     Cu   29  --   9.87519364E+01  2.75677762E+01 -5.99919805E-01  1.03211969E+01
  37   37   37     Cu   29  --   9.61327472E+01  2.76159454E+01 -4.57021356E-01  1.03337289E+01
  38   38   38     Se   34  --   1.08414123E+02  3.06997572E+01  1.82924615E+00  4.10838282E+00
  39   39   39     Se   34  --   1.05970911E+02  3.06562406E+01  1.49497789E+00  4.04480621E+00
  40   40   40     Se   34  --   1.02972465E+02  3.15359305E+01  2.63236793E+00  4.12441274E+00
  41   41   41     Sr   38  --   1.20685004E+02  3.56583253E+01  2.94437229E+00  8.33773018E+00
  42   42   42     Sr   38  --   1.12272830E+02  3.70183100E+01 -1.90376558E+00  8.37213706E+00
  43   43   43     Sr   38  --   1.15423573E+02  3.49862781E+01  8.67905573E-01  8.31764413E+00
  44   44   44     Sr   38  --   1.18316732E+02  3.65864559E+01 -9.33174715E-01  8.32187559E+00
------------------------------------------------------------------------------------------------
  Sum                            4.12015597E+03  7.43793359E+02  3.58635344E-12  3.09999997E+02
```

critic2 took 7.9 s, reading the grids included, with 16 threads (AMD EPYC).

The basins hold 310.000 of the cell's 310 valence electrons, and fill 610.54 of its 610.54 Å³. An atom's charge is the valence count that the calculation gives it, less the electrons N in its basin. Its radius is that of a sphere of the basin's volume.

| Site | Atoms | Fractional position | Valence | N | Charge (e) | Volume (Å³) | Radius (Å) |
| --- | --- | --- | --- | --- | --- | --- | --- |
| Sr1 | 1 | 0.544 0.753 0.789 | 10 | 8.338 | +1.662 | 17.88 | 1.62 |
| Sr2 | 1 | 0.944 0.293 0.381 | 10 | 8.372 | +1.628 | 16.64 | 1.58 |
| Sr3 | 1 | 0.965 0.711 0.487 | 10 | 8.318 | +1.682 | 17.10 | 1.60 |
| Sr4 | 1 | 0.018 0.853 0.005 | 10 | 8.322 | +1.678 | 17.53 | 1.61 |
| Si1 | 1 | 0.066 0.972 0.698 | 4 | 0.794 | +3.206 | 3.00 | 0.89 |
| Si2 | 1 | 0.282 0.250 0.602 | 4 | 0.781 | +3.219 | 2.91 | 0.89 |
| Si3 | 1 | 0.392 0.316 0.831 | 4 | 0.761 | +3.239 | 2.89 | 0.88 |
| Si4 | 1 | 0.019 0.592 0.821 | 4 | 0.792 | +3.208 | 2.96 | 0.89 |
| Si5 | 1 | 0.458 0.923 0.021 | 4 | 0.798 | +3.202 | 3.03 | 0.90 |
| Cu1 | 1 | 0.705 0.105 0.562 | 11 | 10.428 | +0.572 | 18.05 | 1.63 |
| Cu2 | 1 | 0.897 0.327 0.748 | 11 | 10.352 | +0.648 | 15.43 | 1.54 |
| Cu3 | 1 | 0.725 0.302 0.951 | 11 | 10.425 | +0.575 | 15.44 | 1.54 |
| Cu4 | 1 | 0.215 0.259 0.099 | 11 | 10.283 | +0.717 | 14.90 | 1.53 |
| Cu5 | 1 | 0.668 0.723 0.249 | 11 | 10.364 | +0.636 | 14.89 | 1.53 |
| Cu6 | 1 | 0.308 0.886 0.271 | 11 | 10.375 | +0.625 | 14.70 | 1.52 |
| Cu7 | 1 | 0.445 0.048 0.414 | 11 | 10.321 | +0.679 | 14.63 | 1.52 |
| Cu8 | 1 | 0.789 0.519 0.057 | 11 | 10.334 | +0.666 | 14.25 | 1.50 |
| Se1 | 1 | 0.271 0.490 0.242 | 6 | 4.108 | +1.892 | 16.07 | 1.57 |
| Se2 | 1 | 0.521 0.619 0.512 | 6 | 4.045 | +1.955 | 15.70 | 1.55 |
| Se3 | 1 | 0.737 0.132 0.206 | 6 | 4.124 | +1.876 | 15.26 | 1.54 |
| O1 | 1 | 0.539 0.437 0.829 | 6 | 7.483 | -1.483 | 15.05 | 1.53 |
| O2 | 1 | 0.487 0.100 0.906 | 6 | 7.658 | -1.658 | 16.65 | 1.58 |
| O3 | 1 | 0.461 0.237 0.513 | 6 | 7.439 | -1.439 | 14.43 | 1.51 |
| O4 | 1 | 0.078 0.368 0.539 | 6 | 7.582 | -1.582 | 15.32 | 1.54 |
| O5 | 1 | 0.338 0.339 0.697 | 6 | 7.667 | -1.667 | 16.03 | 1.56 |
| O6 | 1 | 0.272 0.032 0.674 | 6 | 7.660 | -1.660 | 14.99 | 1.53 |
| O7 | 1 | 0.053 0.601 0.286 | 6 | 7.170 | -1.170 | 15.22 | 1.54 |
| O8 | 1 | 0.275 0.252 0.303 | 6 | 7.144 | -1.144 | 12.54 | 1.44 |
| O9 | 1 | 0.899 0.579 0.715 | 6 | 7.516 | -1.516 | 14.94 | 1.53 |
| O10 | 1 | 0.867 0.666 0.913 | 6 | 7.510 | -1.510 | 14.36 | 1.51 |
| O11 | 1 | 0.197 0.502 0.104 | 6 | 7.117 | -1.117 | 14.16 | 1.50 |
| O12 | 1 | 0.183 0.396 0.888 | 6 | 7.640 | -1.640 | 14.69 | 1.52 |
| O13 | 1 | 0.311 0.722 0.428 | 6 | 7.123 | -1.123 | 14.40 | 1.51 |
| O14 | 1 | 0.695 0.583 0.408 | 6 | 7.151 | -1.151 | 13.34 | 1.47 |
| O15 | 1 | 0.380 0.796 0.966 | 6 | 7.583 | -1.583 | 17.58 | 1.61 |
| O16 | 1 | 0.291 0.005 0.106 | 6 | 7.434 | -1.434 | 13.98 | 1.49 |
| O17 | 1 | 0.568 0.814 0.529 | 6 | 7.144 | -1.144 | 14.08 | 1.50 |
| O18 | 1 | 0.671 0.828 0.088 | 6 | 7.467 | -1.467 | 14.21 | 1.50 |
| O19 | 1 | 0.934 0.070 0.786 | 6 | 7.502 | -1.502 | 16.78 | 1.59 |
| O20 | 1 | 0.146 0.745 0.768 | 6 | 7.650 | -1.650 | 15.93 | 1.56 |
| O21 | 1 | 0.874 0.125 0.081 | 6 | 7.112 | -1.112 | 13.28 | 1.47 |
| O22 | 1 | 0.721 0.361 0.200 | 6 | 7.141 | -1.141 | 14.51 | 1.51 |
| O23 | 1 | 0.965 0.996 0.574 | 6 | 7.487 | -1.487 | 15.44 | 1.54 |
| O24 | 1 | 0.908 0.017 0.317 | 6 | 7.183 | -1.183 | 15.36 | 1.54 |

For an error bar the charges were found again in r²SCAN with lighter settings: 500 eV, a 2×2×1 mesh, a grid of 90×96×144 points and no rVV10.

```
* Integrated atomic properties
# Integrable properties 1 to 4
# Id   cp   ncp   Name  Z   mult     Volume            Pop             Lap          electrons
  1    1    1      O    8   --   1.01654326E+02  9.43331972E+00 -2.35110333E+00  7.47940227E+00
  2    2    2      O    8   --   1.12042641E+02  9.61865020E+00  1.19208029E-01  7.65215566E+00
  3    3    3      O    8   --   9.74082617E+01  9.41729919E+00  1.81556072E+00  7.43550793E+00
  4    4    4      O    8   --   1.03135457E+02  9.55571018E+00  3.26176735E+00  7.57715168E+00
  5    5    5      O    8   --   1.07909938E+02  9.60919026E+00 -6.26441960E-01  7.66130035E+00
  6    6    6      O    8   --   1.01215301E+02  9.68021381E+00 -1.40204249E+00  7.65624490E+00
  7    7    7      O    8   --   1.02740472E+02  9.18680876E+00  4.00480220E-02  7.16968122E+00
  8    8    8      O    8   --   8.45653289E+01  9.12981747E+00 -3.85495734E+00  7.14175917E+00
  9    9    9      O    8   --   1.00619796E+02  9.54054839E+00 -6.94389472E-02  7.51229207E+00
  10   10   10     O    8   --   9.68318088E+01  9.51932859E+00  9.58741506E-01  7.50589982E+00
  11   11   11     O    8   --   9.53092533E+01  9.20531796E+00 -2.38704664E+00  7.11439346E+00
  12   12   12     O    8   --   9.91317802E+01  9.64827343E+00  9.44508899E-01  7.63509951E+00
  13   13   13     O    8   --   9.73912897E+01  9.15753431E+00 -1.33859211E+00  7.12179521E+00
  14   14   14     O    8   --   9.00786465E+01  9.14557616E+00 -1.07540412E+00  7.14898681E+00
  15   15   15     O    8   --   1.18617471E+02  9.58691904E+00 -1.32222250E+00  7.57978939E+00
  16   16   16     O    8   --   9.41790143E+01  9.39961348E+00  7.96404775E-01  7.42899443E+00
  17   17   17     O    8   --   9.48701096E+01  9.21659598E+00 -1.40030414E+00  7.14135272E+00
  18   18   18     O    8   --   9.57597247E+01  9.39851947E+00  1.38476936E+00  7.46244475E+00
  19   19   19     O    8   --   1.12963710E+02  9.59071088E+00 -1.63817038E+00  7.49735173E+00
  20   20   20     O    8   --   1.07349972E+02  9.60638815E+00 -1.37158484E+00  7.64550693E+00
  21   21   21     O    8   --   8.95654080E+01  9.10001223E+00  1.41288669E+00  7.10970450E+00
  22   22   22     O    8   --   9.78936029E+01  9.13472593E+00  1.54982178E+00  7.13814967E+00
  23   23   23     O    8   --   1.03953552E+02  9.44424377E+00 -5.71700068E+00  7.48204502E+00
  24   24   24     O    8   --   1.03632581E+02  9.12616367E+00 -1.77770803E+01  7.18182396E+00
  25   25   25     Si   14  --   2.05381199E+01  1.05470841E+01  1.34003814E+00  8.05233959E-01
  26   26   26     Si   14  --   1.99624445E+01  1.04540070E+01  1.27454820E+00  7.94502341E-01
  27   27   27     Si   14  --   1.98374740E+01  1.04333859E+01 -1.67071426E-01  7.73263456E-01
  28   28   28     Si   14  --   2.02873803E+01  1.06147831E+01  3.85171471E-01  8.03591255E-01
  29   29   29     Si   14  --   2.08079093E+01  1.07480601E+01  1.29373031E+00  8.10880549E-01
  30   30   30     Cu   29  --   1.22061663E+02  2.77988740E+01  5.56431243E-01  1.04317062E+01
  31   31   31     Cu   29  --   1.04251686E+02  2.78368306E+01  9.47341739E-01  1.03562086E+01
  32   32   32     Cu   29  --   1.04001815E+02  3.45921597E+01  1.08621512E-01  1.04260097E+01
  33   33   33     Cu   29  --   1.00621068E+02  2.76746735E+01  2.17123205E+00  1.02837626E+01
  34   34   34     Cu   29  --   1.00451081E+02  2.76917005E+01 -3.17091556E-01  1.03679349E+01
  35   35   35     Cu   29  --   9.92985710E+01  3.10704691E+01  8.77279671E-01  1.03775467E+01
  36   36   36     Cu   29  --   9.86858862E+01  2.69164145E+01 -1.65394619E-01  1.03230096E+01
  37   37   37     Cu   29  --   9.60649334E+01  3.25112539E+01 -2.36851765E+00  1.03352175E+01
  38   38   38     Se   34  --   1.08507949E+02  3.09222087E+01  8.18694668E-01  4.11159594E+00
  39   39   39     Se   34  --   1.05739034E+02  3.13089841E+01 -1.46562750E+00  4.04591517E+00
  40   40   40     Se   34  --   1.03051329E+02  3.05125205E+01 -1.73062253E+00  4.12737815E+00
  41   41   41     Sr   38  --   1.20793873E+02  3.51846233E+01  4.70913674E+00  8.33699710E+00
  42   42   42     Sr   38  --   1.12383371E+02  5.78523348E+01  2.07690686E+01  8.37155296E+00
  43   43   43     Sr   38  --   1.15503729E+02  3.76499386E+01  1.29824030E+00  8.31719571E+00
  44   44   44     Sr   38  --   1.18487202E+02  3.46949962E+01 -2.87536731E-01  8.32166953E+00
------------------------------------------------------------------------------------------------
  Sum                            4.12015597E+03  7.72466783E+02 -8.73900952E-12  3.10000005E+02
```

critic2 took 7.0 s, reading the grids included, with 16 threads (AMD EPYC).

Then they were found with those settings in the hybrid HSE06.

```
       N       E                     dE             d eps       ncg     rms          rms(c)
DAV:   1    -0.352859831472E+03   -0.35286E+03   -0.46521E+00  2204   0.154E+01    0.813E+00
DAV:   2    -0.352858435425E+03    0.13960E-02   -0.16501E+00  1720   0.113E+01    0.763E+00
DAV:   3    -0.352858574837E+03   -0.13941E-03   -0.33326E-01  2548   0.276E+00    0.814E+00
DAV:   4    -0.352855675009E+03    0.28998E-02   -0.38674E-02  1732   0.105E+00    0.655E+00
DAV:   5    -0.352850600156E+03    0.50749E-02   -0.13377E-02  1924   0.674E-01    0.525E+00
DAV:   6    -0.352848218992E+03    0.23812E-02   -0.32459E-03  1264   0.301E-01    0.401E+00
DAV:   7    -0.352846892868E+03    0.13261E-02   -0.13904E-03   940   0.180E-01    0.307E+00
DAV:   8    -0.352846186646E+03    0.70622E-03   -0.97751E-04   860   0.165E-01    0.234E+00
DAV:   9    -0.352845828344E+03    0.35830E-03   -0.90557E-04   856   0.146E-01    0.179E+00
DAV:  10    -0.352845662547E+03    0.16580E-03   -0.74928E-04   824   0.131E-01    0.136E+00
DAV:  11    -0.352845596523E+03    0.66024E-04   -0.65618E-04   824   0.114E-01    0.105E+00
DAV:  12    -0.352845578740E+03    0.17783E-04   -0.50206E-04   792   0.104E-01    0.803E-01
DAV:  13    -0.352845582006E+03   -0.32664E-05   -0.39980E-04   788   0.866E-02    0.620E-01
DAV:  14    -0.352845593616E+03   -0.11609E-04   -0.30392E-04   764   0.783E-02
   1 F= -.35284559E+03 E0= -.35284559E+03  d E =-.352462E-28
```

```
* Integrated atomic properties
# Integrable properties 1 to 4
# Id   cp   ncp   Name  Z   mult     Volume            Pop             Lap          electrons
  1    1    1      O    8   --   1.02151668E+02  9.43574719E+00 -2.34829186E+00  7.48132725E+00
  2    2    2      O    8   --   1.12285839E+02  9.61260439E+00 -3.67419618E-01  7.64573337E+00
  3    3    3      O    8   --   9.81188336E+01  9.42394343E+00  2.23913217E+00  7.44207808E+00
  4    4    4      O    8   --   1.03317862E+02  9.55735511E+00  2.71490437E+00  7.57860115E+00
  5    5    5      O    8   --   1.08037120E+02  9.60303258E+00 -4.91421440E-01  7.65488296E+00
  6    6    6      O    8   --   1.01268937E+02  9.67384926E+00 -1.40856023E+00  7.64959104E+00
  7    7    7      O    8   --   1.03467322E+02  9.20283177E+00  5.88662153E-01  7.18601734E+00
  8    8    8      O    8   --   8.54166277E+01  9.14599172E+00 -2.64891691E+00  7.15804493E+00
  9    9    9      O    8   --   1.00919289E+02  9.54202224E+00 -6.06136078E-04  7.51311104E+00
  10   10   10     O    8   --   9.71399103E+01  9.52013429E+00  9.52606174E-01  7.50629029E+00
  11   11   11     O    8   --   9.62096418E+01  9.21821949E+00 -2.28020227E+00  7.12744327E+00
  12   12   12     O    8   --   9.94634848E+01  9.64177677E+00  1.62444453E+00  7.62822123E+00
  13   13   13     O    8   --   9.81778929E+01  9.17163781E+00 -1.26206166E+00  7.13619814E+00
  14   14   14     O    8   --   9.07390728E+01  9.15858442E+00 -9.82498245E-01  7.16220738E+00
  15   15   15     O    8   --   1.18941507E+02  9.58967236E+00 -1.06559772E+00  7.58214387E+00
  16   16   16     O    8   --   9.46933292E+01  9.40102982E+00  1.11799387E+00  7.43039194E+00
  17   17   17     O    8   --   9.56231934E+01  9.22932622E+00 -1.34011144E+00  7.15428497E+00
  18   18   18     O    8   --   9.62028488E+01  9.40254803E+00  1.36997712E+00  7.46636821E+00
  19   19   19     O    8   --   1.13822884E+02  9.59301032E+00 -1.56703549E+00  7.49908113E+00
  20   20   20     O    8   --   1.07298549E+02  9.60108474E+00 -1.34863799E+00  7.63947198E+00
  21   21   21     O    8   --   9.03732862E+01  9.11281074E+00  2.30493952E+00  7.12258892E+00
  22   22   22     O    8   --   9.88778581E+01  9.14777893E+00  1.02031951E+00  7.15160153E+00
  23   23   23     O    8   --   1.04437306E+02  9.44707737E+00 -5.43435876E+00  7.48459969E+00
  24   24   24     O    8   --   1.04513818E+02  9.14073386E+00 -1.75687477E+01  7.19689143E+00
  25   25   25     Si   14  --   2.07561011E+01  1.05633246E+01  1.34824236E+00  8.20904836E-01
  26   26   26     Si   14  --   2.02057544E+01  1.04710932E+01  1.24160471E+00  8.11001375E-01
  27   27   27     Si   14  --   2.00709176E+01  1.04501050E+01 -1.76317813E-01  7.89326942E-01
  28   28   28     Si   14  --   2.05270760E+01  1.06319991E+01  3.56529932E-01  8.20156974E-01
  29   29   29     Si   14  --   2.10423609E+01  1.07651569E+01  1.24854901E+00  8.27415967E-01
  30   30   30     Cu   29  --   1.19956793E+02  2.77888384E+01  9.11437237E-01  1.04220081E+01
  31   31   31     Cu   29  --   1.02873156E+02  2.78389230E+01  5.92400971E-01  1.03581049E+01
  32   32   32     Cu   29  --   1.02342785E+02  3.45798048E+01 -5.66725692E-01  1.04138782E+01
  33   33   33     Cu   29  --   9.96201347E+01  2.76908713E+01  1.05440982E+00  1.03001007E+01
  34   34   34     Cu   29  --   9.93760581E+01  2.76952672E+01 -8.85829602E-02  1.03722723E+01
  35   35   35     Cu   29  --   9.80215636E+01  3.10664697E+01  6.31317235E-02  1.03736945E+01
  36   36   36     Cu   29  --   9.75616825E+01  2.69272282E+01 -1.24852648E-01  1.03336303E+01
  37   37   37     Cu   29  --   9.49267046E+01  3.25139894E+01 -2.07677573E+00  1.03382069E+01
  38   38   38     Se   34  --   1.07470491E+02  3.08664353E+01  2.42526444E-02  4.05699536E+00
  39   39   39     Se   34  --   1.04512261E+02  3.12519360E+01 -2.24738152E+00  3.99029430E+00
  40   40   40     Se   34  --   1.02359472E+02  3.04575966E+01 -1.96435252E+00  4.07374833E+00
  41   41   41     Sr   38  --   1.20869645E+02  3.51726858E+01  4.69074876E+00  8.32476558E+00
  42   42   42     Sr   38  --   1.12343553E+02  5.78381869E+01  2.08554030E+01  8.35824925E+00
  43   43   43     Sr   38  --   1.15399754E+02  3.76397961E+01  1.31555801E+00  8.30753772E+00
  44   44   44     Sr   38  --   1.18421620E+02  3.46838496E+01 -2.75791188E-01  8.31054135E+00
------------------------------------------------------------------------------------------------
  Sum                            4.12015597E+03  7.72466360E+02 -1.17597598E-11  3.10000005E+02
```

The error bar is the root of the sum of the squares of the two changes in each element's mean. It covers the settings and the choice between these two functionals, and not the choice of how to divide space.

| Element | First run (e) | Lighter settings (e) | HSE06 (e) | ± |
| --- | --- | --- | --- | --- |
| Sr | +1.663 | +1.663 | +1.675 | 0.012 |
| Si | +3.215 | +3.202 | +3.186 | 0.020 |
| Cu | +0.640 | +0.637 | +0.636 | 0.003 |
| Se | +1.907 | +1.905 | +1.960 | 0.055 |
| O | -1.398 | -1.395 | -1.400 | 0.006 |

Hirshfeld's rule divides space otherwise. It shares the density at each point among the atoms in proportion to their free, neutral densities, and usually gives smaller charges. Here it was applied to the smooth valence density of the first run.

```
* Integrated atomic properties
# Integrable properties 1 to 4
# Id   cp   ncp   Name  Z   mult     Volume            Pop             Lap          electrons
  1    1    1      O    8   --   5.70629898E+01  8.35272529E+00 -2.47080111E+00  6.33256920E+00
  2    2    2      O    8   --   5.70885133E+01  8.28910746E+00 -3.10693442E+00  6.23784813E+00
  3    3    3      O    8   --   5.72876778E+01  8.32825480E+00 -2.26339887E+00  6.31799105E+00
  4    4    4      O    8   --   5.84139529E+01  8.39499401E+00 -2.69585743E+00  6.37784893E+00
  5    5    5      O    8   --   5.59657685E+01  8.25215123E+00 -3.07798642E+00  6.24887885E+00
  6    6    6      O    8   --   5.40468343E+01  8.28222538E+00 -3.16261048E+00  6.24515984E+00
  7    7    7      O    8   --   6.35515186E+01  8.28025569E+00 -2.27762290E+00  6.27272160E+00
  8    8    8      O    8   --   5.57755928E+01  8.28346828E+00 -2.11219683E+00  6.28075224E+00
  9    9    9      O    8   --   5.69702822E+01  8.33289291E+00 -2.57945327E+00  6.32254968E+00
  10   10   10     O    8   --   5.46382439E+01  8.32372273E+00 -2.61894846E+00  6.31438417E+00
  11   11   11     O    8   --   6.10981254E+01  8.27346196E+00 -2.04246034E+00  6.25595348E+00
  12   12   12     O    8   --   5.41131618E+01  8.26239875E+00 -3.04095278E+00  6.23476791E+00
  13   13   13     O    8   --   6.00579847E+01  8.25440063E+00 -2.09521824E+00  6.24496329E+00
  14   14   14     O    8   --   5.68001714E+01  8.27538713E+00 -2.20016962E+00  6.24419336E+00
  15   15   15     O    8   --   6.39943774E+01  8.41831905E+00 -2.63704602E+00  6.39271036E+00
  16   16   16     O    8   --   5.40831856E+01  8.30415747E+00 -2.32769353E+00  6.29417813E+00
  17   17   17     O    8   --   5.92811509E+01  8.27629235E+00 -2.17021112E+00  6.24813054E+00
  18   18   18     O    8   --   5.57345134E+01  8.32465034E+00 -2.43838056E+00  6.32136597E+00
  19   19   19     O    8   --   6.11213837E+01  8.33519514E+00 -2.44212431E+00  6.32551708E+00
  20   20   20     O    8   --   5.51496348E+01  8.24062166E+00 -3.19189244E+00  6.22121969E+00
  21   21   21     O    8   --   5.86909710E+01  8.26455436E+00 -2.04716216E+00  6.25186575E+00
  22   22   22     O    8   --   6.16900799E+01  8.34781714E+00 -2.06526929E+00  6.28161909E+00
  23   23   23     O    8   --   5.73454140E+01  8.31976170E+00 -2.54154397E+00  6.30569470E+00
  24   24   24     O    8   --   6.37987971E+01  8.43922238E+00 -2.28653764E+00  6.28417132E+00
  25   25   25     Si   14  --   1.09559532E+02  1.33829591E+01  5.57367203E+00  3.59736906E+00
  26   26   26     Si   14  --   1.08253287E+02  1.33455141E+01  5.68826042E+00  3.63305268E+00
  27   27   27     Si   14  --   1.15987083E+02  1.33516748E+01  5.78887376E+00  3.57953180E+00
  28   28   28     Si   14  --   1.04855493E+02  1.44717531E+01  5.63250488E+00  3.60721276E+00
  29   29   29     Si   14  --   1.12864219E+02  1.33575694E+01  5.69658087E+00  3.65694239E+00
  30   30   30     Cu   29  --   1.21055982E+02  2.86783138E+01  2.05986597E-01  1.07172423E+01
  31   31   31     Cu   29  --   1.16008599E+02  3.00632725E+01  5.23428846E-01  1.07223361E+01
  32   32   32     Cu   29  --   1.12738863E+02  2.79568502E+01  4.60282210E-01  1.07552163E+01
  33   33   33     Cu   29  --   1.18647156E+02  3.07647915E+01  9.50256593E-01  1.07467636E+01
  34   34   34     Cu   29  --   1.14057622E+02  2.82643813E+01  5.91459947E-01  1.07532294E+01
  35   35   35     Cu   29  --   1.14900894E+02  2.81546260E+01  7.37160219E-01  1.07644220E+01
  36   36   36     Cu   29  --   1.12699439E+02  2.79935934E+01  8.14956211E-01  1.07535365E+01
  37   37   37     Cu   29  --   1.11417962E+02  2.80115796E+01  6.98032944E-01  1.07373545E+01
  38   38   38     Se   34  --   1.43304085E+02  3.20630637E+01  2.92320703E+00  5.52516607E+00
  39   39   39     Se   34  --   1.41258370E+02  3.20301866E+01  2.92323514E+00  5.47241797E+00
  40   40   40     Se   34  --   1.38517737E+02  3.29125946E+01  2.94216398E+00  5.55369808E+00
  41   41   41     Sr   38  --   2.14126559E+02  3.69282814E+01  4.19939789E+00  9.59186533E+00
  42   42   42     Sr   38  --   1.98992703E+02  3.83735648E+01  4.56855423E+00  9.70806717E+00
  43   43   43     Sr   38  --   2.06692617E+02  3.63324212E+01  4.53428375E+00  9.64856536E+00
  44   44   44     Sr   38  --   2.10457436E+02  3.79003296E+01  4.44017466E+00  9.61895373E+00
------------------------------------------------------------------------------------------------
  Sum                            4.12015597E+03  7.43793359E+02  2.58394195E-10  3.09999997E+02
```

critic2 took 15.6 s, reading the grids included, with 16 threads (AMD EPYC).

| Element | Valence | Mean N | Hirshfeld charge (e) | Bader charge (e) |
| --- | --- | --- | --- | --- |
| Sr | 10 | 9.642 | +0.358 | +1.663 |
| Si | 4 | 3.615 | +0.385 | +3.215 |
| Cu | 11 | 10.744 | +0.256 | +0.640 |
| Se | 6 | 5.517 | +0.483 | +1.907 |
| O | 6 | 6.286 | -0.286 | -1.398 |

The nominal charges are oxidation states that were assumed with the composition, and not calculated, so they need not be this structure's. Against them the mean Bader charges are Sr +1.66 for +2 (83%), Si +3.21 for +4 (80%), Cu +0.64 for +1 (64%), Se +1.91 for +4 (48%) and O -1.40 for -2 (70%).

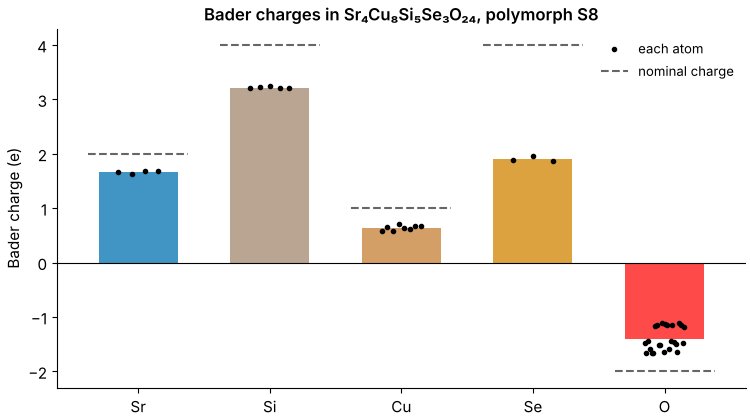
The Bader charge of each atom (dots) and each element's mean (bars), with the assumed nominal charges (dashed).

Neighbours are pairs with no third atom in the sphere that they span, and within 1.2 times either atom's nearest distance, with each distance scaled by the two covalent radii. A contact with under a fifth of the density of the densest one between the same elements is left out, as is one whose line dips twice. Along each pair's straight line the density of all electrons was interpolated, and its least value found. That lies close to the bond critical point of an unbent bond. It is low where closed shells touch, and higher where electrons are shared. Its place divides the distance into two radii.

| Pair | Distance (Å) | In the cell | Least density (e/Å³) | First radius (Å) | Second radius (Å) |
| --- | --- | --- | --- | --- | --- |
| Se3–O24 | 1.698 | 1 | 1.444 | 0.82 | 0.88 |
| Se1–O7 | 1.705 | 1 | 1.425 | 0.82 | 0.89 |
| Se2–O13 | 1.706 | 1 | 1.416 | 0.82 | 0.89 |
| Se1–O11 | 1.719 | 1 | 1.397 | 0.83 | 0.89 |
| Se2–O14 | 1.728 | 1 | 1.353 | 0.83 | 0.90 |
| Se3–O21 | 1.730 | 1 | 1.355 | 0.83 | 0.90 |
| Se2–O17 | 1.734 | 1 | 1.351 | 0.83 | 0.90 |
| Se3–O22 | 1.748 | 1 | 1.314 | 0.84 | 0.91 |
| Se1–O8 | 1.766 | 1 | 1.245 | 0.85 | 0.92 |
| Si2–O4 | 1.583 | 1 | 1.212 | 0.66 | 0.92 |
| Si5–O15 | 1.594 | 1 | 1.185 | 0.67 | 0.92 |
| Si3–O1 | 1.606 | 1 | 1.148 | 0.67 | 0.93 |
| Si1–O19 | 1.607 | 1 | 1.149 | 0.67 | 0.93 |
| Si3–O2 | 1.609 | 1 | 1.092 | 0.68 | 0.93 |
| Si3–O5 | 1.614 | 1 | 1.067 | 0.68 | 0.94 |
| Si2–O3 | 1.615 | 1 | 1.112 | 0.68 | 0.94 |
| Si4–O10 | 1.615 | 1 | 1.121 | 0.68 | 0.94 |
| Si4–O9 | 1.619 | 1 | 1.114 | 0.66 | 0.96 |
| Si1–O23 | 1.626 | 1 | 1.091 | 0.67 | 0.96 |
| Si2–O5 | 1.628 | 1 | 1.021 | 0.68 | 0.94 |
| Si5–O18 | 1.633 | 1 | 1.069 | 0.67 | 0.96 |
| Si4–O12 | 1.640 | 1 | 1.024 | 0.67 | 0.97 |
| Si3–O12 | 1.645 | 1 | 1.011 | 0.67 | 0.97 |
| Si5–O16 | 1.650 | 1 | 1.014 | 0.68 | 0.97 |
| Si1–O20 | 1.652 | 1 | 0.990 | 0.68 | 0.97 |
| Si1–O6 | 1.656 | 1 | 0.985 | 0.68 | 0.98 |
| Si5–O2 | 1.659 | 1 | 0.940 | 0.68 | 0.98 |
| Si4–O20 | 1.662 | 1 | 0.962 | 0.68 | 0.98 |
| Si2–O6 | 1.670 | 1 | 0.941 | 0.68 | 0.99 |
| Cu1–O3 | 1.784 | 1 | 0.921 | 0.87 | 0.91 |
| Cu1–O23 | 1.818 | 1 | 0.844 | 0.89 | 0.93 |
| Cu5–O18 | 1.825 | 1 | 0.833 | 0.89 | 0.93 |
| Cu5–O14 | 1.856 | 1 | 0.751 | 0.91 | 0.95 |
| Cu3–O1 | 1.862 | 1 | 0.758 | 0.91 | 0.95 |
| Cu2–O19 | 1.863 | 1 | 0.748 | 0.91 | 0.95 |
| Cu3–O21 | 1.863 | 1 | 0.758 | 0.91 | 0.95 |
| Cu6–O16 | 1.876 | 1 | 0.729 | 0.92 | 0.96 |
| Cu7–O8 | 1.880 | 1 | 0.709 | 0.92 | 0.96 |
| Cu8–O22 | 1.884 | 1 | 0.709 | 0.92 | 0.96 |
| Cu8–O10 | 1.886 | 1 | 0.701 | 0.92 | 0.96 |
| Cu4–O16 | 1.892 | 1 | 0.696 | 0.93 | 0.96 |
| Cu6–O13 | 1.897 | 1 | 0.680 | 0.93 | 0.97 |
| Cu2–O9 | 1.900 | 1 | 0.683 | 0.93 | 0.97 |
| Cu4–O11 | 1.904 | 1 | 0.678 | 0.93 | 0.97 |
| Cu7–O17 | 1.910 | 1 | 0.669 | 0.94 | 0.97 |
| Cu7–O3 | 2.207 | 1 | 0.343 | 1.08 | 1.13 |
| Cu3–Cu8 | 2.571 | 1 | 0.249 | 1.29 | 1.29 |
| Cu5–Cu6 | 2.580 | 1 | 0.248 | 1.29 | 1.29 |
| Cu2–Cu3 | 2.615 | 1 | 0.219 | 1.33 | 1.28 |
| Cu6–Cu7 | 2.796 | 1 | 0.166 | 1.37 | 1.43 |
| Sr1–O1 | 2.384 | 1 | 0.306 | 1.24 | 1.14 |
| Sr1–O15 | 2.417 | 1 | 0.298 | 1.26 | 1.16 |
| Sr2–O4 | 2.457 | 1 | 0.268 | 1.28 | 1.18 |
| Sr3–O4 | 2.458 | 1 | 0.266 | 1.28 | 1.18 |
| Sr2–O8 | 2.473 | 1 | 0.261 | 1.29 | 1.19 |
| Sr4–O21 | 2.521 | 1 | 0.221 | 1.31 | 1.21 |
| Sr3–O24 | 2.536 | 1 | 0.212 | 1.32 | 1.22 |
| Sr1–O6 | 2.548 | 1 | 0.211 | 1.32 | 1.22 |
| Sr4–O15 | 2.551 | 1 | 0.219 | 1.33 | 1.22 |
| Sr3–O13 | 2.562 | 1 | 0.197 | 1.33 | 1.23 |
| Sr2–O14 | 2.568 | 1 | 0.194 | 1.34 | 1.23 |
| Sr4–O10 | 2.579 | 1 | 0.202 | 1.34 | 1.24 |
| Sr4–O11 | 2.596 | 1 | 0.193 | 1.35 | 1.25 |
| Sr2–O22 | 2.597 | 1 | 0.197 | 1.35 | 1.25 |
| Sr4–O19 | 2.606 | 1 | 0.189 | 1.36 | 1.25 |
| Sr2–O24 | 2.607 | 1 | 0.191 | 1.36 | 1.25 |
| Sr1–O10 | 2.630 | 1 | 0.185 | 1.37 | 1.26 |
| Sr2–O7 | 2.637 | 1 | 0.182 | 1.37 | 1.27 |
| Sr3–O9 | 2.644 | 1 | 0.171 | 1.37 | 1.27 |
| Sr4–O18 | 2.656 | 1 | 0.166 | 1.38 | 1.27 |
| Sr2–O23 | 2.667 | 1 | 0.167 | 1.39 | 1.28 |
| Sr3–O14 | 2.755 | 1 | 0.136 | 1.43 | 1.32 |
| Sr3–O23 | 2.759 | 1 | 0.132 | 1.43 | 1.32 |
| Sr1–O9 | 2.768 | 1 | 0.138 | 1.41 | 1.36 |
| Sr3–O7 | 2.775 | 1 | 0.123 | 1.44 | 1.33 |
| Sr3–O17 | 2.797 | 1 | 0.125 | 1.45 | 1.34 |
| Sr1–O20 | 2.906 | 1 | 0.089 | 1.51 | 1.39 |
| Sr2–Cu1 | 2.950 | 1 | 0.124 | 1.50 | 1.45 |

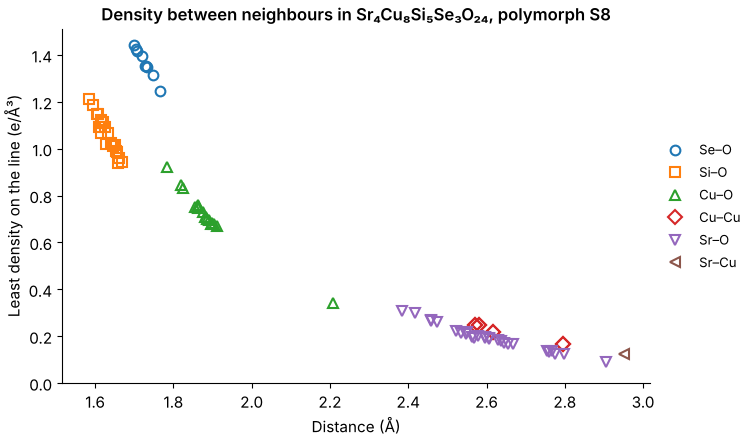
The least electron density on the straight line between each pair of neighbours, against their distance.

This is the density in e/Å³ along the densest contact of each pair of elements, against the share of the way from the first atom to the second.

| Share | Se–O, 1.70 Å | Si–O, 1.58 Å | Cu–O, 1.78 Å | Cu–Cu, 2.57 Å | Sr–O, 2.38 Å | Sr–Cu, 2.95 Å |
| --- | --- | --- | --- | --- | --- | --- |
| 0.15 | 76.6 | 37.6 | 43 | 20.6 | 21.2 | 7.76 |
| 0.20 | 33.1 | 16 | 24.7 | 7.2 | 5.81 | 3.33 |
| 0.25 | 12.6 | 6.48 | 11.9 | 2.61 | 3.2 | 1.93 |
| 0.30 | 5.07 | 2.82 | 5.42 | 1.11 | 2.03 | 1.01 |
| 0.35 | 2.53 | 1.56 | 2.59 | 0.572 | 1.22 | 0.505 |
| 0.40 | 1.71 | 1.23 | 1.43 | 0.354 | 0.707 | 0.257 |
| 0.45 | 1.47 | 1.25 | 1 | 0.269 | 0.43 | 0.154 |
| 0.50 | 1.46 | 1.45 | 0.924 | 0.249 | 0.317 | 0.124 |
| 0.55 | 1.59 | 1.77 | 1.06 | 0.274 | 0.323 | 0.14 |
| 0.60 | 1.88 | 2.22 | 1.37 | 0.364 | 0.433 | 0.193 |
| 0.65 | 2.33 | 2.85 | 1.9 | 0.585 | 0.681 | 0.309 |
| 0.70 | 3.01 | 3.7 | 2.69 | 1.12 | 1.16 | 0.589 |
| 0.75 | 3.94 | 4.78 | 3.81 | 2.6 | 2.01 | 1.35 |
| 0.80 | 5.08 | 6.06 | 5.26 | 7.11 | 3.44 | 3.89 |
| 0.85 | 6.89 | 8.48 | 7.19 | 20.2 | 5.57 | 13 |

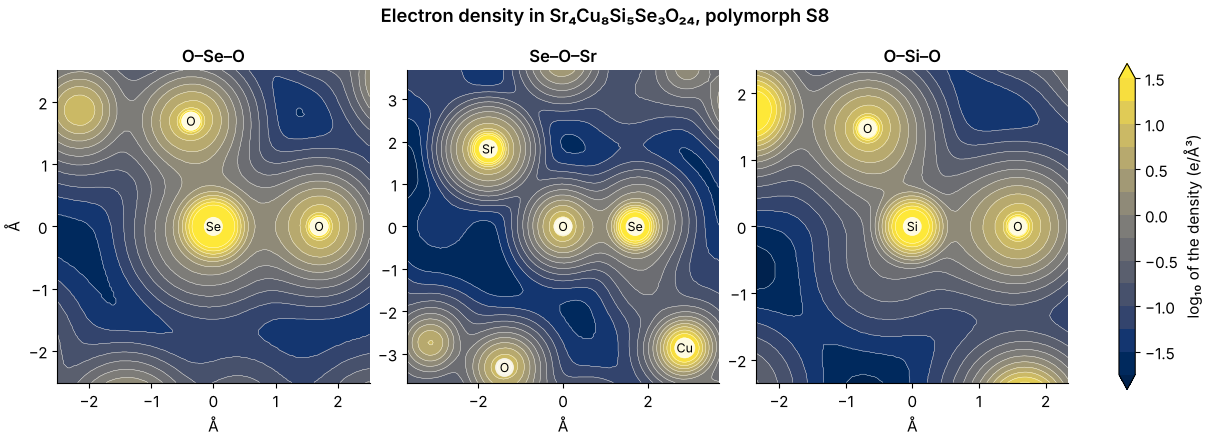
The density of all electrons in planes through O–Se–O, Se–O–Sr and O–Si–O, with contours a quarter of a decade apart. Atoms within 0.35 Å of a plane are labelled.

The electron localisation function, ELF, is near 1 where electrons pair, 0.5 in a uniform gas, and near 0 between closed shells. It was found from the smooth valence orbitals on a grid of 48×48×72 points, so it is only qualitative near a nucleus, and means nothing inside the cores. These are its values along the same lines.

| Share | Se–O | Si–O | Cu–O | Cu–Cu | Sr–O | Sr–Cu |
| --- | --- | --- | --- | --- | --- | --- |
| 0.25 | 0.62 | 0.37 | 0.02 | 0.21 | 0.87 | 0.89 |
| 0.30 | 0.67 | 0.56 | 0.05 | 0.25 | 0.88 | 0.84 |
| 0.35 | 0.71 | 0.69 | 0.09 | 0.23 | 0.80 | 0.66 |
| 0.40 | 0.74 | 0.77 | 0.13 | 0.20 | 0.59 | 0.30 |
| 0.45 | 0.75 | 0.81 | 0.17 | 0.20 | 0.27 | 0.09 |
| 0.50 | 0.76 | 0.84 | 0.29 | 0.21 | 0.08 | 0.06 |
| 0.55 | 0.77 | 0.85 | 0.53 | 0.22 | 0.15 | 0.11 |
| 0.60 | 0.78 | 0.85 | 0.75 | 0.23 | 0.39 | 0.18 |
| 0.65 | 0.78 | 0.83 | 0.83 | 0.25 | 0.69 | 0.21 |
| 0.70 | 0.74 | 0.79 | 0.83 | 0.26 | 0.85 | 0.24 |
| 0.75 | 0.67 | 0.72 | 0.79 | 0.22 | 0.87 | 0.25 |

| Pair | Mean ELF where the density is least |
| --- | --- |
| Se–O | 0.75 |
| Si–O | 0.80 |
| Cu–O | 0.20 |
| Cu–Cu | 0.19 |
| Sr–O | 0.06 |
| Sr–Cu | 0.06 |

Only the outer shell of Si counts in this ELF, which raises it beside that element even where a bond is ionic. A high value there doesn't show covalent bonding.

Its maxima above 0.6 that lie over 0.45 Å from every nucleus mark bonding pairs, lone pairs, or the closed outer shell of an anion or a cation. One this close to a heavy atom can lie inside its core. In a void with almost no density the function is unreliable. Those over 0.5 Å beyond the nearest atom's covalent radius aren't listed. This is the highest beside each site.

| Nearest site | ELF | Fractional position | Distance (Å) | Next nearest | Its distance (Å) |
| --- | --- | --- | --- | --- | --- |
| Se2 | 0.98 | 0.521 0.542 0.569 | 0.75 | O17 | 2.16 |
| Se1 | 0.98 | 0.375 0.521 0.250 | 0.87 | O7 | 2.27 |
| Se3 | 0.98 | 0.646 0.104 0.208 | 0.75 | O21 | 2.16 |
| Sr4 | 0.90 | 0.062 0.792 0.972 | 0.71 | O10 | 2.20 |
| Sr1 | 0.90 | 0.604 0.688 0.833 | 0.68 | O10 | 2.11 |
| Sr2 | 0.90 | 0.021 0.208 0.403 | 0.72 | O8 | 2.17 |
| Sr3 | 0.90 | 0.000 0.708 0.431 | 0.70 | O7 | 2.12 |
| O14 | 0.89 | 0.729 0.500 0.417 | 0.61 | Se2 | 2.02 |
| O11 | 0.89 | 0.250 0.542 0.069 | 0.61 | Se1 | 1.97 |
| O17 | 0.89 | 0.562 0.812 0.583 | 0.64 | Se2 | 2.06 |
| O13 | 0.89 | 0.271 0.667 0.431 | 0.58 | Se2 | 1.99 |
| O22 | 0.89 | 0.646 0.396 0.222 | 0.62 | Se3 | 2.06 |
| O21 | 0.89 | 0.938 0.146 0.097 | 0.59 | Se3 | 1.87 |
| O7 | 0.88 | 0.062 0.646 0.319 | 0.63 | Se1 | 2.03 |
| O24 | 0.88 | 0.896 0.938 0.347 | 0.64 | Sr3 | 1.97 |
| O8 | 0.88 | 0.208 0.250 0.278 | 0.59 | Se1 | 1.97 |
| O16 | 0.88 | 0.208 0.000 0.097 | 0.62 | Si5 | 1.99 |
| O6 | 0.88 | 0.333 0.979 0.708 | 0.59 | Si1 | 1.95 |
| O18 | 0.88 | 0.750 0.833 0.069 | 0.60 | Sr4 | 2.05 |
| O19 | 0.87 | 0.875 0.042 0.819 | 0.60 | Si1 | 2.02 |
| O3 | 0.87 | 0.458 0.312 0.472 | 0.63 | Si2 | 1.96 |
| O20 | 0.87 | 0.229 0.708 0.764 | 0.59 | Si4 | 1.96 |
| O1 | 0.87 | 0.521 0.521 0.806 | 0.60 | Sr1 | 1.83 |
| O9 | 0.87 | 0.917 0.604 0.667 | 0.56 | Si4 | 1.99 |
| O12 | 0.87 | 0.146 0.333 0.917 | 0.62 | Si4 | 1.96 |
| O23 | 0.87 | 0.979 0.917 0.569 | 0.62 | Si1 | 1.91 |
| O10 | 0.87 | 0.875 0.729 0.931 | 0.62 | Si4 | 2.01 |
| O2 | 0.87 | 0.562 0.062 0.889 | 0.60 | Si5 | 1.86 |
| O5 | 0.87 | 0.333 0.417 0.667 | 0.60 | Si2 | 1.85 |
| O15 | 0.87 | 0.354 0.729 0.986 | 0.58 | Si5 | 2.03 |
| O4 | 0.86 | 0.042 0.354 0.500 | 0.60 | Sr2 | 1.86 |

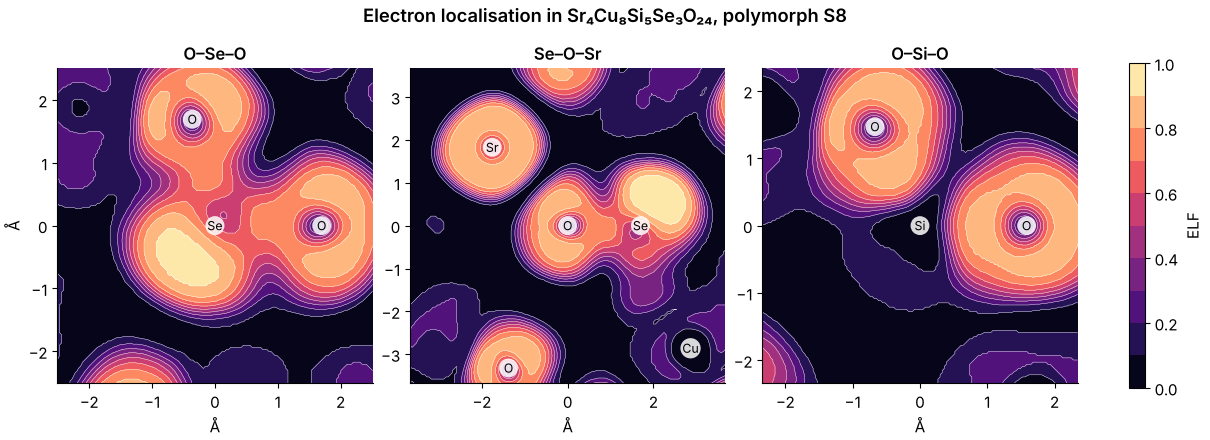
The electron localisation function of the valence electrons in planes through O–Se–O, Se–O–Sr and O–Si–O. Atoms within 0.35 Å of a plane are labelled, and values inside their cores mean nothing. Any specks or ragged edges where the density is low are numerical noise.

VASP averages an electron's electrostatic energy in the smooth density over a small sphere round each nucleus. Between atoms of one element, a lower energy tends to bind the core electrons more tightly. It isn't a core level, which also feels exchange and correlation, and the true shape of the atom's own shells inside its sphere. So calculated core levels can split by more or less. These are VASP's values in eV, with the atoms in order of atomic number.

```
 average (electrostatic) potential at core
       1-120.2828       2-120.8392       3-120.3826       4-119.3724       5-120.9850
       6-121.2186       7-120.3139       8-120.8417       9-120.2193      10-120.3038
      11-120.5320      12-121.1184      13-121.4766      14-121.5267      15-118.8817
      16-120.4847      17-121.3083      18-120.0048      19-120.1341      20-121.2068
      21-121.0002      22-120.8300      23-120.6493      24-120.5993      25 -88.7274
      26 -88.3566      27 -88.7501      28 -88.6665      29 -87.9247      30 -60.2681
      31 -59.3676      32 -59.8021      33 -58.9031      34 -59.8747      35 -59.7616
      36 -59.7203      37 -59.3678      38 -61.5106      39 -62.1793      40 -61.7320
      41 -60.8617      42 -60.6317      43 -60.8523      44 -60.6667
```

| Site | Energy at the core (eV) | Below the element's mean (eV) | Madelung potential of the Bader charges (V) | Of the nominal charges (V) |
| --- | --- | --- | --- | --- |
| Sr1 | -60.862 | +0.11 | -15.06 | -18.95 |
| Sr2 | -60.632 | -0.12 | -16.12 | -21.72 |
| Sr3 | -60.852 | +0.10 | -16.53 | -21.95 |
| Sr4 | -60.667 | -0.09 | -16.38 | -21.66 |
| Si1 | -88.727 | +0.24 | -36.56 | -46.70 |
| Si2 | -88.357 | -0.13 | -37.22 | -46.30 |
| Si3 | -88.750 | +0.27 | -37.55 | -46.04 |
| Si4 | -88.666 | +0.18 | -36.80 | -47.01 |
| Si5 | -87.925 | -0.56 | -37.60 | -47.96 |
| Cu1 | -60.268 | +0.63 | -8.37 | -13.34 |
| Cu2 | -59.368 | -0.27 | -8.65 | -12.29 |
| Cu3 | -59.802 | +0.17 | -7.85 | -12.29 |
| Cu4 | -58.903 | -0.73 | -11.27 | -16.32 |
| Cu5 | -59.875 | +0.24 | -9.36 | -14.13 |
| Cu6 | -59.762 | +0.13 | -9.00 | -13.87 |
| Cu7 | -59.720 | +0.09 | -9.56 | -14.10 |
| Cu8 | -59.368 | -0.27 | -10.56 | -15.91 |
| Se1 | -61.511 | -0.30 | -21.92 | -41.88 |
| Se2 | -62.179 | +0.37 | -21.49 | -40.51 |
| Se3 | -61.732 | -0.08 | -21.25 | -40.70 |
| O1 | -120.283 | -0.32 | +20.11 | +27.16 |
| O2 | -120.839 | +0.23 | +25.97 | +31.60 |
| O3 | -120.383 | -0.22 | +18.92 | +26.68 |
| O4 | -119.372 | -1.23 | +20.93 | +25.60 |
| O5 | -120.985 | +0.38 | +27.51 | +34.45 |
| O6 | -121.219 | +0.61 | +26.32 | +31.61 |
| O7 | -120.314 | -0.29 | +11.14 | +20.45 |
| O8 | -120.842 | +0.24 | +12.59 | +23.66 |
| O9 | -120.219 | -0.39 | +20.49 | +26.15 |
| O10 | -120.304 | -0.30 | +19.93 | +24.64 |
| O11 | -120.532 | -0.07 | +11.21 | +21.64 |
| O12 | -121.118 | +0.51 | +25.64 | +31.04 |
| O13 | -121.477 | +0.87 | +12.91 | +24.41 |
| O14 | -121.527 | +0.92 | +13.11 | +24.11 |
| O15 | -118.882 | -1.72 | +20.05 | +24.35 |
| O16 | -120.485 | -0.12 | +18.53 | +24.78 |
| O17 | -121.308 | +0.70 | +12.95 | +23.75 |
| O18 | -120.005 | -0.60 | +18.45 | +24.38 |
| O19 | -120.134 | -0.47 | +20.29 | +26.07 |
| O20 | -121.207 | +0.60 | +25.69 | +30.59 |
| O21 | -121.000 | +0.40 | +11.67 | +22.91 |
| O22 | -120.830 | +0.23 | +12.45 | +24.26 |
| O23 | -120.649 | +0.04 | +19.90 | +25.25 |
| O24 | -120.599 | -0.01 | +12.03 | +21.74 |

The Madelung potentials are Ewald sums over point charges at the other nuclei. A higher one binds electrons more tightly, but it leaves out the atom's own charge and the shapes of its neighbours, so it need not follow small shifts. Their energy, E = ½ Σ qV, is -17.21 eV per atom with the Bader charges and -33.54 with the nominal ones.

## Thermal expansion and heat capacity of polymorph S8

The phonons here are calculated in the learned interatomic potential that was used for the structure search.

A harmonic crystal doesn't expand. A real one does because its frequencies change with strain, so that straining it can lower the phonons' free energy at the cost of some elastic energy. Two routes are taken. The first expands to first order about the static structure, which gives every direction. The second finds the least of the free energy over several volumes, which also gives the bulk modulus against temperature, but it keeps the static shape of the cell at each volume. Neither includes the change of frequency that the phonons' own amplitudes bring.

### Polymorph S8

The structure (P1, 44 atoms) was taken from DFT and relaxed again in the learned potential, since phonons need a structure at rest in the forces that are used. Its volume went from 13.876 to 14.098 Å³ per atom, a change of 1.6%, and the furthest that an atom moved within the cell was 0.117 Å. The conventional cell is then a = 7.220, b = 7.891 and c = 12.023 Å, with α = 70.9°, β = 86.5° and γ = 73.5°.

The force constants come from moving each of the 44 atoms of the primitive cell by ±0.02 Å along three axes, in a supercell of 3124 atoms whose shortest repeat is 37.3 Å. On a mesh of 8×8×6 wave vectors, which avoids Γ, the frequencies reach 34.52 THz and average 11.58 THz. The lowest is 0.19 THz, so none on this mesh is imaginary.

The softest interpolated modes were calculated again in supercells that hold their wave vectors, which are given in the conventional cell's reciprocal axes.

| q | Atoms in the supercell | Lowest mode as interpolated (THz) | Calculated directly (THz) |
| --- | --- | --- | --- |
| (0, 0, −1/7) | 308 | 0.13i | 0.24 |
| (0, 0, 1/8) | 352 | 0.13i | 0.21 |

The mesh's modes are spread as follows, per atom of the crystal. Each mode is divided among the elements by their shares of its kinetic energy.

| Frequency (THz) | All | O | Si | Cu | Se | Sr |
| --- | --- | --- | --- | --- | --- | --- |
| 0.00 to 1.15 | 0.0481 | 0.0116 | 0.0025 | 0.0160 | 0.0077 | 0.0102 |
| 1.15 to 2.30 | 0.2504 | 0.0571 | 0.0088 | 0.1074 | 0.0381 | 0.0390 |
| 2.30 to 3.45 | 0.3344 | 0.0575 | 0.0090 | 0.1718 | 0.0290 | 0.0671 |
| 3.45 to 4.60 | 0.3058 | 0.0766 | 0.0115 | 0.1079 | 0.0266 | 0.0831 |
| 4.60 to 5.75 | 0.2411 | 0.1140 | 0.0162 | 0.0438 | 0.0214 | 0.0457 |
| 5.75 to 6.91 | 0.1385 | 0.0867 | 0.0138 | 0.0155 | 0.0074 | 0.0151 |
| 6.91 to 8.06 | 0.1122 | 0.0732 | 0.0109 | 0.0098 | 0.0124 | 0.0058 |
| 8.06 to 9.21 | 0.1181 | 0.0823 | 0.0118 | 0.0131 | 0.0085 | 0.0024 |
| 9.21 to 10.36 | 0.1085 | 0.0767 | 0.0132 | 0.0138 | 0.0036 | 0.0013 |
| 10.36 to 11.51 | 0.0913 | 0.0705 | 0.0121 | 0.0047 | 0.0028 | 0.0011 |
| 11.51 to 12.66 | 0.1069 | 0.0831 | 0.0127 | 0.0053 | 0.0054 | 0.0004 |
| 12.66 to 13.81 | 0.1220 | 0.0963 | 0.0171 | 0.0035 | 0.0047 | 0.0004 |
| 13.81 to 14.96 | 0.1123 | 0.0881 | 0.0151 | 0.0058 | 0.0030 | 0.0004 |
| 14.96 to 16.11 | 0.0914 | 0.0762 | 0.0069 | 0.0049 | 0.0032 | 0.0002 |
| 16.11 to 17.26 | 0.0690 | 0.0548 | 0.0070 | 0.0058 | 0.0013 | 0.0001 |
| 17.26 to 18.41 | 0.0682 | 0.0495 | 0.0096 | 0.0088 | 0.0003 | 0.0001 |
| 18.41 to 19.57 | 0.0455 | 0.0295 | 0.0111 | 0.0047 | 0.0001 | 0.0000 |
| 19.57 to 20.72 | 0.0083 | 0.0043 | 0.0038 | 0.0002 | 0.0000 | 0.0000 |
| 20.72 to 21.87 | 0.0980 | 0.0703 | 0.0174 | 0.0011 | 0.0091 | 0.0001 |
| 21.87 to 23.02 | 0.0772 | 0.0550 | 0.0128 | 0.0004 | 0.0089 | 0.0000 |
| 23.02 to 24.17 | 0.0453 | 0.0292 | 0.0121 | 0.0002 | 0.0038 | 0.0000 |
| 24.17 to 25.32 | 0.0666 | 0.0590 | 0.0005 | 0.0003 | 0.0069 | 0.0000 |
| 25.32 to 26.47 | 0.0227 | 0.0183 | 0.0042 | 0.0002 | 0.0000 | 0.0000 |
| 26.47 to 27.62 | 0.0471 | 0.0314 | 0.0154 | 0.0002 | 0.0000 | 0.0000 |
| 27.62 to 28.77 | 0.0504 | 0.0348 | 0.0154 | 0.0001 | 0.0000 | 0.0000 |
| 28.77 to 29.92 | 0.0698 | 0.0472 | 0.0225 | 0.0001 | 0.0000 | 0.0000 |
| 29.92 to 31.07 | 0.0826 | 0.0538 | 0.0287 | 0.0001 | 0.0000 | 0.0000 |
| 31.07 to 32.23 | 0.0227 | 0.0132 | 0.0094 | 0.0000 | 0.0000 | 0.0000 |
| 32.23 to 33.38 | 0.0213 | 0.0165 | 0.0048 | 0.0000 | 0.0000 | 0.0000 |
| 33.38 to 34.53 | 0.0241 | 0.0195 | 0.0046 | 0.0000 | 0.0000 | 0.0000 |

#### Heat capacity and entropy

With x = hν/kT, a mode adds k·x²eˣ/(eˣ − 1)² to the heat capacity, k[x/(eˣ − 1) − ln(1 − e⁻ˣ)] to the entropy, and hν/2 + kT ln(1 − e⁻ˣ) to the free energy. These are averaged over the mesh, and given per atom. The mean square frequency is 217.23 THz², which corresponds to a Debye temperature of (h/k)·√(5⟨ν²⟩/3) = 913 K.

| T (K) | Free energy (meV) | Energy (meV) | Entropy (k) | Cv (k) | Cv (J/(g K)) |
| --- | --- | --- | --- | --- | --- |
| 0 | 71.82 | 71.82 | 0.0000 | 0.0000 | 0.0000 |
| 30 | 71.73 | 72.05 | 0.1236 | 0.2748 | 0.0620 |
| 40 | 71.58 | 72.36 | 0.2250 | 0.4374 | 0.0988 |
| 50 | 71.34 | 72.80 | 0.3393 | 0.5904 | 0.1333 |
| 75 | 70.29 | 74.43 | 0.6417 | 0.9076 | 0.2049 |
| 100 | 68.58 | 76.66 | 0.9377 | 1.1528 | 0.2603 |
| 125 | 66.26 | 79.37 | 1.2172 | 1.3542 | 0.3058 |
| 150 | 63.35 | 82.48 | 1.4797 | 1.5263 | 0.3446 |
| 200 | 55.92 | 89.69 | 1.9592 | 1.8087 | 0.4084 |
| 250 | 46.54 | 97.98 | 2.3875 | 2.0302 | 0.4584 |
| 300 | 35.41 | 107.11 | 2.7738 | 2.2050 | 0.4979 |
| 350 | 22.69 | 116.92 | 3.1244 | 2.3429 | 0.5290 |
| 400 | 8.53 | 127.26 | 3.4447 | 2.4519 | 0.5536 |
| 450 | −6.96 | 138.02 | 3.7387 | 2.5383 | 0.5732 |
| 500 | −23.66 | 149.11 | 4.0098 | 2.6074 | 0.5888 |
| 600 | −60.35 | 172.05 | 4.4948 | 2.7083 | 0.6115 |
| 700 | −100.95 | 195.69 | 4.9177 | 2.7762 | 0.6269 |
| 800 | −144.97 | 219.83 | 5.2917 | 2.8236 | 0.6376 |
| 900 | −192.03 | 244.32 | 5.6263 | 2.8577 | 0.6453 |
| 1000 | −241.84 | 269.06 | 5.9288 | 2.8830 | 0.6510 |

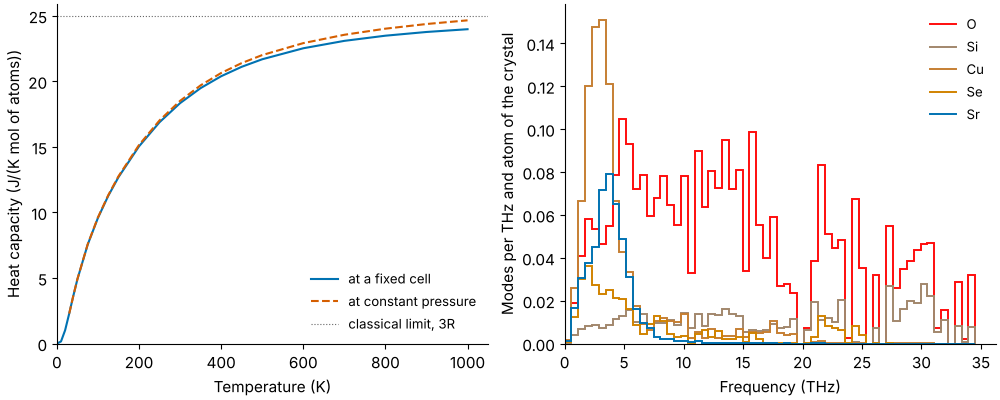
The lattice's heat capacity in S8 (left), and the density of the phonons from which it comes, divided among the elements by their shares of each mode's kinetic energy (right).

#### Stiffness

The cell was strained by ±0.6% in each of the six Voigt directions, with shears as engineering strains, and its atoms were relaxed each time. x, y and z are the Cartesian axes in which the conventional cell's unit vectors are a = (1.000, 0.000, 0.000), b = (0.284, 0.959, 0.000), c = (0.061, 0.323, 0.944). Stresses are in GPa, and positive in tension.

| Strain | xx | yy | zz | yz | xz | xy | Energy (meV/atom) | Largest shift (Å) |
| --- | --- | --- | --- | --- | --- | --- | --- | --- |
| +xx | 0.397 | 0.157 | 0.190 | −0.001 | 0.019 | −0.035 | 0.106 | 0.025 |
| −xx | −0.420 | −0.164 | −0.196 | 0.001 | −0.016 | 0.038 | 0.113 | 0.025 |
| +yy | 0.156 | 0.540 | 0.236 | −0.024 | 0.017 | −0.008 | 0.144 | 0.032 |
| −yy | −0.165 | −0.555 | −0.244 | 0.022 | −0.023 | 0.009 | 0.146 | 0.035 |
| +zz | 0.186 | 0.235 | 0.446 | 0.003 | 0.043 | −0.031 | 0.122 | 0.039 |
| −zz | −0.198 | −0.245 | −0.472 | −0.004 | −0.043 | 0.032 | 0.126 | 0.039 |
| +yz | 0.000 | −0.025 | 0.007 | 0.115 | −0.015 | 0.024 | 0.034 | 0.031 |
| −yz | 0.001 | 0.023 | 0.000 | −0.130 | 0.014 | −0.018 | 0.037 | 0.026 |
| +xz | 0.020 | 0.022 | 0.042 | −0.018 | 0.106 | −0.007 | 0.028 | 0.025 |
| −xz | −0.017 | −0.020 | −0.042 | 0.014 | −0.110 | 0.005 | 0.032 | 0.019 |
| +xy | −0.037 | −0.009 | −0.031 | 0.020 | −0.006 | 0.114 | 0.033 | 0.013 |
| −xy | 0.037 | 0.007 | 0.032 | −0.022 | 0.005 | −0.115 | 0.030 | 0.013 |

Each column of the stiffness is the difference between two such stresses over 0.012. So C₁₁ = (0.397 − (−0.420))/0.012 = 68.1 GPa. Making the matrix symmetric and giving it the relaxed structure's symmetry changes no entry by more than 0.2 GPa.

| C (GPa) | xx | yy | zz | yz | xz | xy |
| --- | --- | --- | --- | --- | --- | --- |
| xx | 68.1 | 26.8 | 32.1 | −0.2 | 3.0 | −6.2 |
| yy | 26.8 | 91.3 | 40.0 | −3.9 | 3.4 | −1.4 |
| zz | 32.1 | 40.0 | 76.5 | 0.6 | 7.1 | −5.3 |
| yz | −0.2 | −3.9 | 0.6 | 20.4 | −2.6 | 3.4 |
| xz | 3.0 | 3.4 | 7.1 | −2.6 | 17.9 | −0.9 |
| xy | −6.2 | −1.4 | −5.3 | 3.4 | −0.9 | 19.0 |

Its least eigenvalue is 14.4 GPa, so it resists every strain. Its inverse is the compliance S, and one over the sum of S's upper left nine entries is the static bulk modulus under even pressure, 44.9 GPa.

#### Grüneisen parameters

The force constants were calculated again in each of the twelve strained cells. A mode with eigenvector e and angular frequency ω then has γᵢ = −⟨e|∂D/∂εᵢ|e⟩/(2ω²) = −∂ln ω/∂εᵢ, where D is the dynamical matrix, and its volume parameter is the mean of γ along x, y and z. The optical modes at Γ are these. Modes within 0.005 THz share their mean. No separate long-range electric term is added to the phonons, so the splitting of longitudinal from transverse optical modes is missing at Γ and rough near it.

| Mode | THz | Mostly | γ xx | γ yy | γ zz | γ volume |
| --- | --- | --- | --- | --- | --- | --- |
| 4 | 1.23 | Sr 31% | 1.45 | 4.39 | 6.17 | 4.00 |
| 5 | 1.37 | Cu 34% | −0.17 | 0.47 | 1.82 | 0.71 |
| 6 | 1.50 | Cu 46% | −6.24 | −0.85 | 1.12 | −1.99 |
| 7 | 1.67 | Cu 46% | −1.02 | −0.69 | −0.35 | −0.69 |
| 8 | 1.82 | Cu 54% | −1.23 | −0.42 | 0.70 | −0.32 |
| 9 | 1.91 | Cu 43% | 0.53 | 1.12 | 1.71 | 1.12 |
| 10 | 1.94 | Cu 54% | 0.47 | 0.13 | −0.21 | 0.13 |
| 11 | 2.06 | O 32% | −2.35 | −0.30 | 1.40 | −0.42 |
| 12 | 2.19 | Cu 49% | −0.94 | −0.33 | 1.95 | 0.22 |
| 13 | 2.30 | Cu 53% | 1.73 | 1.10 | 1.22 | 1.35 |
| 14 | 2.33 | Cu 45% | −0.18 | 0.23 | −0.14 | −0.03 |
| 15 | 2.39 | Cu 48% | 0.83 | 0.54 | 0.46 | 0.61 |
| 16 | 2.46 | Cu 59% | 0.66 | 0.85 | 0.68 | 0.73 |
| 17 | 2.57 | Cu 36% | 0.96 | 0.07 | 0.23 | 0.42 |
| 18 | 2.60 | Cu 36% | −0.38 | 0.77 | 1.93 | 0.77 |
| 19 | 2.69 | Cu 53% | 0.85 | 0.37 | 1.08 | 0.77 |
| 20 | 2.84 | Cu 55% | 1.19 | 0.00 | 1.41 | 0.87 |
| 21 | 2.91 | Cu 59% | 0.94 | 0.73 | 1.18 | 0.95 |
| 22 | 2.94 | Cu 60% | 0.64 | 0.65 | 0.98 | 0.76 |
| 23 | 3.02 | Cu 62% | 0.55 | 0.47 | 0.40 | 0.47 |
| 24 | 3.12 | Cu 65% | 0.93 | 0.39 | 0.74 | 0.69 |
| 25 | 3.21 | Cu 48% | 0.77 | 1.15 | 1.79 | 1.24 |
| 26 | 3.25 | Cu 57% | 0.90 | 0.50 | 0.96 | 0.78 |
| 27 | 3.33 | Cu 53% | 0.76 | 0.60 | 0.79 | 0.71 |
| 28 | 3.39 | Cu 46% | 0.93 | 0.26 | 0.35 | 0.52 |
| 29 | 3.50 | Sr 37% | 0.82 | 0.01 | −0.65 | 0.06 |
| 30 | 3.57 | Cu 40% | 1.60 | 1.04 | 0.65 | 1.10 |
| 31 | 3.66 | Cu 43% | 0.45 | 0.55 | 1.14 | 0.71 |
| 32 | 3.69 | Cu 66% | 1.81 | 1.14 | 0.60 | 1.18 |
| 33 | 3.80 | Cu 33% | 0.31 | 1.03 | 0.83 | 0.73 |
| 34 | 3.92 | Cu 50% | 0.28 | 0.77 | 2.20 | 1.08 |
| 35 | 3.98 | Sr 43% | 0.71 | 1.45 | 1.14 | 1.10 |
| 36 | 4.09 | Cu 35% | 1.02 | 1.18 | 0.47 | 0.89 |
| 37 | 4.13 | Cu 34% | 0.82 | 0.75 | 0.52 | 0.70 |
| 38 | 4.24 | Sr 39% | 1.25 | 0.98 | 0.98 | 1.07 |
| 39 | 4.32 | O 38% | 0.92 | 0.73 | 0.65 | 0.76 |
| 40 | 4.37 | O 54% | 0.74 | 1.02 | 0.66 | 0.81 |
| 41 | 4.44 | Cu 31% | 0.52 | 1.14 | 1.07 | 0.91 |
| 42 | 4.51 | O 51% | 2.47 | 0.65 | 1.26 | 1.46 |
| 43 | 4.58 | O 47% | 0.61 | 0.39 | 0.05 | 0.35 |
| 44 | 4.77 | O 52% | 0.31 | 0.53 | 0.26 | 0.37 |
| 45 | 4.93 | O 42% | 0.96 | 1.57 | 0.75 | 1.09 |
| 46 | 5.06 | O 45% | 2.15 | 0.12 | 1.02 | 1.10 |
| 47 | 5.13 | O 61% | 1.35 | 1.89 | 1.34 | 1.53 |
| 48 | 5.15 | O 47% | 0.45 | 0.97 | 0.80 | 0.74 |
| 49 | 5.37 | O 47% | 0.96 | 1.01 | 0.81 | 0.93 |
| 50 | 5.46 | Sr 40% | 1.42 | 1.11 | −0.16 | 0.79 |
| 51 | 5.63 | O 54% | 0.40 | 0.46 | 0.44 | 0.43 |
| 52 | 5.68 | O 60% | 1.04 | 1.44 | 1.23 | 1.24 |
| 53 | 5.83 | O 53% | 1.60 | 0.23 | 0.37 | 0.73 |
| 54 | 5.97 | O 64% | 1.09 | 1.24 | 1.57 | 1.30 |
| 55 | 6.18 | O 63% | 0.65 | 1.13 | 0.77 | 0.85 |
| 56 | 6.46 | O 73% | 1.55 | 1.14 | 1.33 | 1.34 |
| 57 | 6.53 | O 62% | 0.49 | 0.79 | 0.75 | 0.68 |
| 58 | 6.63 | O 59% | 0.57 | 0.75 | 0.99 | 0.77 |
| 59 | 6.96 | O 67% | 0.76 | 0.79 | 1.09 | 0.88 |
| 60 | 7.30 | O 64% | 0.40 | 0.82 | 0.68 | 0.63 |
| 61 | 7.58 | O 62% | 0.44 | 0.78 | 0.65 | 0.62 |
| 62 | 7.67 | O 68% | 0.32 | 0.76 | 1.06 | 0.71 |
| 63 | 7.93 | O 66% | 0.13 | 0.26 | 0.38 | 0.26 |
| 64 | 8.24 | O 81% | 0.09 | 1.10 | 0.71 | 0.64 |
| 65 | 8.37 | O 67% | 0.26 | 0.32 | 0.67 | 0.42 |
| 66 | 8.50 | O 68% | 0.13 | 0.56 | 0.48 | 0.39 |
| 67 | 8.91 | O 70% | 0.23 | 0.63 | 0.43 | 0.43 |
| 68 | 9.03 | O 67% | 0.23 | 0.69 | 0.55 | 0.49 |
| 69 | 9.49 | O 71% | −0.16 | 0.65 | −0.13 | 0.12 |
| 70 | 9.56 | O 63% | 0.29 | 0.70 | 0.46 | 0.48 |
| 71 | 9.90 | O 64% | −0.01 | 0.34 | 0.39 | 0.24 |
| 72 | 10.10 | O 75% | 0.34 | 0.66 | 0.25 | 0.41 |
| 73 | 10.40 | O 68% | 0.19 | 0.48 | 0.32 | 0.33 |
| 74 | 10.64 | O 77% | 0.32 | 0.49 | 0.43 | 0.41 |
| 75 | 10.98 | O 75% | 0.35 | 0.11 | 0.09 | 0.18 |
| 76 | 11.26 | O 80% | 0.04 | 0.12 | 0.31 | 0.16 |
| 77 | 11.49 | O 79% | 0.20 | 0.40 | 0.27 | 0.29 |
| 78 | 11.59 | O 80% | 0.20 | 0.20 | 0.24 | 0.21 |
| 79 | 11.75 | O 77% | 0.28 | 0.34 | 0.38 | 0.33 |
| 80 | 12.23 | O 75% | −0.05 | 0.37 | 0.38 | 0.23 |
| 81 | 12.49 | O 79% | 0.16 | −0.01 | 0.88 | 0.35 |
| 82 | 12.54 | O 81% | 0.37 | 0.48 | 0.45 | 0.43 |
| 83 | 12.67 | O 78% | 0.23 | 0.70 | 0.52 | 0.48 |
| 84 | 13.09 | O 72% | 0.20 | 0.10 | −0.04 | 0.09 |
| 85 | 13.28 | O 80% | −0.47 | 0.80 | 0.53 | 0.29 |
| 86 | 13.46 | O 89% | 0.46 | 0.66 | 0.69 | 0.60 |
| 87 | 13.69 | O 77% | 0.11 | 0.33 | 0.59 | 0.34 |
| 88 | 13.89 | O 73% | 0.32 | 0.45 | 0.36 | 0.38 |
| 89 | 14.14 | O 84% | 0.26 | 0.55 | 0.77 | 0.53 |
| 90 | 14.41 | O 75% | 0.06 | 0.61 | 0.54 | 0.40 |
| 91 | 14.44 | O 80% | 0.14 | 0.20 | 0.43 | 0.25 |
| 92 | 14.72 | O 79% | 0.02 | 0.26 | 0.28 | 0.19 |
| 93 | 15.19 | O 74% | −0.12 | −0.08 | 0.55 | 0.12 |
| 94 | 15.59 | O 91% | 0.35 | 0.50 | 0.58 | 0.48 |
| 95 | 15.88 | O 85% | 0.24 | 0.64 | 0.62 | 0.50 |
| 96 | 16.02 | O 84% | 0.25 | 0.57 | 0.53 | 0.45 |
| 97 | 16.17 | O 81% | −0.20 | 1.24 | 0.39 | 0.48 |
| 98 | 16.83 | O 81% | 0.46 | 0.40 | 0.46 | 0.44 |
| 99 | 17.11 | O 80% | 0.02 | −0.08 | 0.32 | 0.08 |
| 100 | 17.30 | O 69% | 0.29 | 0.55 | 0.42 | 0.42 |
| 101 | 17.44 | O 73% | 0.18 | 0.26 | 0.46 | 0.30 |
| 102 | 18.13 | O 68% | 0.21 | 0.24 | 0.75 | 0.40 |
| 103 | 18.78 | O 69% | 0.24 | 0.49 | 0.23 | 0.32 |
| 104 | 19.19 | O 60% | 0.35 | 0.36 | 0.24 | 0.32 |
| 105 | 20.71 | O 49% | 0.29 | 0.57 | 0.35 | 0.40 |
| 106 | 21.26 | O 77% | 0.11 | 0.35 | 0.23 | 0.23 |
| 107 | 21.28 | O 74% | 0.13 | 0.36 | 0.21 | 0.23 |
| 108 | 21.51 | O 78% | 0.00 | 0.21 | 0.10 | 0.10 |
| 109 | 21.80 | O 79% | −0.09 | 0.24 | −0.07 | 0.03 |
| 110 | 22.23 | O 55% | 0.27 | 0.35 | 0.45 | 0.36 |
| 111 | 22.33 | O 79% | 0.04 | 0.21 | −0.02 | 0.08 |
| 112 | 22.73 | O 76% | 0.19 | 0.28 | 0.33 | 0.26 |
| 113 | 22.99 | O 84% | 0.51 | 0.25 | 0.19 | 0.32 |
| 114 | 23.52 | Si 53% | 0.28 | 0.52 | 0.48 | 0.43 |
| 115 | 24.16 | O 88% | 0.05 | 0.21 | 0.12 | 0.13 |
| 116 | 24.27 | O 87% | 0.00 | 0.20 | 0.17 | 0.12 |
| 117 | 24.77 | O 89% | 0.43 | 0.12 | 0.23 | 0.26 |
| 118 | 26.25 | O 81% | 0.34 | 0.12 | 0.16 | 0.21 |
| 119 | 27.07 | O 73% | 0.21 | 0.25 | 0.29 | 0.25 |
| 120 | 27.26 | O 63% | 0.35 | 0.12 | 0.03 | 0.17 |
| 121 | 27.50 | O 70% | 0.16 | 0.35 | 0.27 | 0.26 |
| 122 | 28.47 | O 65% | 0.19 | 0.32 | 0.23 | 0.25 |
| 123 | 28.94 | O 70% | 0.10 | 0.34 | 0.17 | 0.20 |
| 124 | 29.35 | O 61% | 0.21 | 0.36 | 0.36 | 0.31 |
| 125 | 29.52 | O 74% | 0.05 | 0.36 | 0.25 | 0.22 |
| 126 | 29.92 | O 65% | 0.15 | 0.31 | 0.19 | 0.21 |
| 127 | 30.01 | O 63% | 0.17 | 0.41 | 0.37 | 0.32 |
| 128 | 30.43 | O 61% | 0.20 | 0.35 | 0.44 | 0.33 |
| 129 | 30.72 | O 73% | 0.05 | −0.03 | 0.11 | 0.04 |
| 130 | 31.45 | O 57% | 0.10 | 0.42 | 0.46 | 0.33 |
| 131 | 33.16 | O 78% | 0.08 | −0.07 | 0.44 | 0.15 |
| 132 | 34.15 | O 82% | 0.26 | 0.02 | 0.34 | 0.21 |

Over the whole mesh, with the branches numbered by frequency at each wave vector:

| Branch | Range (THz) | Mean γ | Its standard deviation | Heat capacity at 300 K (k) | Mostly |
| --- | --- | --- | --- | --- | --- |
| 1 | 0.19 to 1.08 | 2.61 | 2.71 | 0.998 | Cu 33% |
| 2 | 0.23 to 1.30 | −0.11 | 1.38 | 0.998 | Cu 34% |
| 3 | 0.41 to 1.39 | 1.17 | 1.38 | 0.997 | Cu 35% |
| 4 | 1.15 to 1.53 | 1.13 | 1.08 | 0.996 | Cu 37% |
| 5 | 1.33 to 1.62 | 0.84 | 0.83 | 0.995 | Cu 38% |
| 6 | 1.49 to 1.76 | 0.38 | 0.76 | 0.994 | Cu 40% |
| 7 | 1.62 to 1.84 | 0.49 | 0.71 | 0.994 | Cu 41% |
| 8 | 1.70 to 1.93 | 0.63 | 0.63 | 0.993 | Cu 44% |
| 9 | 1.81 to 2.00 | 0.39 | 0.54 | 0.992 | Cu 46% |
| 10 | 1.92 to 2.08 | 0.24 | 0.63 | 0.992 | Cu 46% |
| 11 | 2.01 to 2.17 | 0.21 | 0.62 | 0.991 | Cu 46% |
| 12 | 2.09 to 2.24 | 0.41 | 0.34 | 0.990 | Cu 47% |
| 13 | 2.19 to 2.31 | 0.52 | 0.30 | 0.989 | Cu 50% |
| 14 | 2.25 to 2.38 | 0.59 | 0.29 | 0.989 | Cu 54% |
| 15 | 2.33 to 2.49 | 0.58 | 0.28 | 0.988 | Cu 57% |
| 16 | 2.40 to 2.58 | 0.67 | 0.26 | 0.987 | Cu 55% |
| 17 | 2.48 to 2.68 | 0.72 | 0.32 | 0.986 | Cu 50% |
| 18 | 2.57 to 2.73 | 0.80 | 0.33 | 0.985 | Cu 50% |
| 19 | 2.64 to 2.81 | 0.72 | 0.26 | 0.984 | Cu 51% |
| 20 | 2.74 to 2.88 | 0.71 | 0.26 | 0.983 | Cu 52% |
| 21 | 2.83 to 2.95 | 0.67 | 0.32 | 0.982 | Cu 50% |
| 22 | 2.90 to 3.06 | 0.69 | 0.32 | 0.981 | Cu 52% |
| 23 | 2.99 to 3.11 | 0.59 | 0.25 | 0.980 | Cu 54% |
| 24 | 3.07 to 3.20 | 0.64 | 0.27 | 0.979 | Cu 52% |
| 25 | 3.13 to 3.27 | 0.83 | 0.32 | 0.979 | Cu 51% |
| 26 | 3.22 to 3.39 | 0.66 | 0.21 | 0.977 | Cu 52% |
| 27 | 3.26 to 3.44 | 0.71 | 0.19 | 0.976 | Cu 47% |
| 28 | 3.33 to 3.51 | 0.78 | 0.21 | 0.975 | Cu 42% |
| 29 | 3.42 to 3.59 | 0.74 | 0.24 | 0.974 | Cu 43% |
| 30 | 3.51 to 3.66 | 0.83 | 0.21 | 0.973 | Cu 43% |
| 31 | 3.59 to 3.72 | 0.86 | 0.18 | 0.972 | Cu 42% |
| 32 | 3.66 to 3.80 | 0.88 | 0.17 | 0.971 | Cu 40% |
| 33 | 3.74 to 3.88 | 0.81 | 0.18 | 0.970 | Cu 41% |
| 34 | 3.81 to 3.97 | 0.77 | 0.17 | 0.968 | Cu 44% |
| 35 | 3.90 to 4.05 | 0.76 | 0.15 | 0.967 | Cu 43% |
| 36 | 3.97 to 4.13 | 0.79 | 0.15 | 0.966 | Cu 35% |
| 37 | 4.04 to 4.22 | 0.83 | 0.15 | 0.964 | Cu 33% |
| 38 | 4.13 to 4.30 | 0.82 | 0.16 | 0.963 | Cu 30% |
| 39 | 4.22 to 4.41 | 0.81 | 0.15 | 0.961 | O 34% |
| 40 | 4.31 to 4.54 | 0.81 | 0.15 | 0.960 | O 36% |
| 41 | 4.39 to 4.60 | 0.87 | 0.18 | 0.958 | O 42% |
| 42 | 4.52 to 4.70 | 1.02 | 0.17 | 0.956 | O 46% |
| 43 | 4.59 to 4.85 | 0.98 | 0.14 | 0.953 | O 48% |
| 44 | 4.75 to 4.95 | 0.86 | 0.17 | 0.951 | O 45% |
| 45 | 4.86 to 5.05 | 0.93 | 0.17 | 0.949 | O 45% |
| 46 | 4.94 to 5.15 | 0.96 | 0.18 | 0.947 | O 46% |
| 47 | 5.02 to 5.23 | 1.00 | 0.19 | 0.946 | O 45% |
| 48 | 5.12 to 5.30 | 0.91 | 0.19 | 0.944 | O 48% |
| 49 | 5.24 to 5.44 | 0.79 | 0.13 | 0.942 | O 47% |
| 50 | 5.34 to 5.56 | 0.70 | 0.18 | 0.939 | O 51% |
| 51 | 5.48 to 5.64 | 0.69 | 0.11 | 0.937 | O 49% |
| 52 | 5.55 to 5.85 | 0.77 | 0.13 | 0.934 | O 51% |
| 53 | 5.72 to 6.01 | 0.75 | 0.18 | 0.930 | O 53% |
| 54 | 5.91 to 6.11 | 0.95 | 0.24 | 0.927 | O 56% |
| 55 | 5.99 to 6.29 | 1.33 | 0.28 | 0.924 | O 64% |
| 56 | 6.28 to 6.51 | 0.96 | 0.13 | 0.917 | O 66% |
| 57 | 6.49 to 6.68 | 1.08 | 0.28 | 0.913 | O 69% |
| 58 | 6.67 to 6.90 | 1.03 | 0.24 | 0.907 | O 69% |
| 59 | 6.97 to 7.27 | 0.70 | 0.10 | 0.899 | O 65% |
| 60 | 7.16 to 7.39 | 0.66 | 0.08 | 0.894 | O 65% |
| 61 | 7.36 to 7.70 | 0.54 | 0.10 | 0.887 | O 64% |
| 62 | 7.60 to 7.88 | 0.49 | 0.09 | 0.881 | O 66% |
| 63 | 7.89 to 8.10 | 0.47 | 0.08 | 0.874 | O 66% |
| 64 | 8.04 to 8.33 | 0.54 | 0.08 | 0.868 | O 71% |
| 65 | 8.20 to 8.49 | 0.58 | 0.06 | 0.864 | O 70% |
| 66 | 8.45 to 8.69 | 0.47 | 0.07 | 0.857 | O 66% |
| 67 | 8.64 to 9.14 | 0.41 | 0.08 | 0.847 | O 71% |
| 68 | 8.94 to 9.25 | 0.43 | 0.07 | 0.841 | O 70% |
| 69 | 9.12 to 9.51 | 0.32 | 0.10 | 0.834 | O 72% |
| 70 | 9.47 to 9.76 | 0.40 | 0.08 | 0.824 | O 70% |
| 71 | 9.73 to 10.03 | 0.31 | 0.09 | 0.816 | O 70% |
| 72 | 9.85 to 10.19 | 0.34 | 0.08 | 0.810 | O 70% |
| 73 | 9.98 to 10.46 | 0.36 | 0.06 | 0.805 | O 71% |
| 74 | 10.54 to 10.92 | 0.31 | 0.11 | 0.787 | O 75% |
| 75 | 10.87 to 11.20 | 0.20 | 0.05 | 0.775 | O 77% |
| 76 | 11.20 to 11.39 | 0.18 | 0.03 | 0.767 | O 80% |
| 77 | 11.35 to 11.55 | 0.25 | 0.04 | 0.762 | O 78% |
| 78 | 11.57 to 11.70 | 0.38 | 0.04 | 0.755 | O 79% |
| 79 | 11.70 to 12.09 | 0.26 | 0.04 | 0.745 | O 78% |
| 80 | 12.18 to 12.48 | 0.21 | 0.04 | 0.730 | O 76% |
| 81 | 12.49 to 12.63 | 0.36 | 0.04 | 0.722 | O 78% |
| 82 | 12.54 to 12.74 | 0.37 | 0.05 | 0.719 | O 77% |
| 83 | 12.68 to 12.91 | 0.46 | 0.05 | 0.714 | O 79% |
| 84 | 13.00 to 13.20 | 0.12 | 0.03 | 0.702 | O 74% |
| 85 | 13.19 to 13.50 | 0.39 | 0.11 | 0.692 | O 80% |
| 86 | 13.46 to 13.65 | 0.51 | 0.06 | 0.686 | O 84% |
| 87 | 13.58 to 13.81 | 0.38 | 0.07 | 0.680 | O 79% |
| 88 | 13.85 to 14.05 | 0.44 | 0.04 | 0.671 | O 80% |
| 89 | 14.04 to 14.24 | 0.34 | 0.07 | 0.664 | O 78% |
| 90 | 14.33 to 14.54 | 0.33 | 0.10 | 0.654 | O 77% |
| 91 | 14.44 to 14.68 | 0.35 | 0.11 | 0.648 | O 76% |
| 92 | 14.69 to 15.00 | 0.20 | 0.05 | 0.638 | O 81% |
| 93 | 15.20 to 15.42 | 0.24 | 0.09 | 0.621 | O 78% |
| 94 | 15.53 to 15.66 | 0.42 | 0.06 | 0.611 | O 88% |
| 95 | 15.62 to 15.88 | 0.43 | 0.04 | 0.605 | O 86% |
| 96 | 15.86 to 16.14 | 0.44 | 0.04 | 0.595 | O 82% |
| 97 | 16.08 to 16.30 | 0.49 | 0.02 | 0.587 | O 82% |
| 98 | 16.31 to 16.85 | 0.44 | 0.05 | 0.574 | O 79% |
| 99 | 16.88 to 17.17 | 0.25 | 0.07 | 0.557 | O 77% |
| 100 | 17.31 to 17.55 | 0.39 | 0.18 | 0.543 | O 73% |
| 101 | 17.44 to 17.71 | 0.22 | 0.18 | 0.537 | O 76% |
| 102 | 17.91 to 18.39 | 0.41 | 0.01 | 0.520 | O 68% |
| 103 | 18.50 to 18.85 | 0.34 | 0.02 | 0.498 | O 70% |
| 104 | 19.18 to 19.45 | 0.28 | 0.02 | 0.475 | O 59% |
| 105 | 20.56 to 20.99 | 0.46 | 0.02 | 0.428 | O 53% |
| 106 | 21.13 to 21.32 | 0.24 | 0.07 | 0.413 | O 69% |
| 107 | 21.28 to 21.50 | 0.20 | 0.05 | 0.409 | O 73% |
| 108 | 21.53 to 21.77 | 0.06 | 0.04 | 0.400 | O 81% |
| 109 | 21.78 to 22.07 | 0.07 | 0.04 | 0.394 | O 77% |
| 110 | 22.06 to 22.41 | 0.23 | 0.07 | 0.382 | O 67% |
| 111 | 22.29 to 22.58 | 0.23 | 0.08 | 0.376 | O 70% |
| 112 | 22.55 to 22.93 | 0.29 | 0.04 | 0.368 | O 74% |
| 113 | 22.98 to 23.36 | 0.34 | 0.05 | 0.355 | O 68% |
| 114 | 23.19 to 23.62 | 0.36 | 0.07 | 0.347 | O 59% |
| 115 | 24.15 to 24.27 | 0.10 | 0.02 | 0.325 | O 89% |
| 116 | 24.24 to 24.38 | 0.14 | 0.02 | 0.323 | O 88% |
| 117 | 24.75 to 24.81 | 0.25 | 0.01 | 0.310 | O 89% |
| 118 | 26.20 to 26.46 | 0.20 | 0.01 | 0.273 | O 81% |
| 119 | 27.08 to 27.30 | 0.25 | 0.02 | 0.251 | O 70% |
| 120 | 27.27 to 27.48 | 0.19 | 0.01 | 0.247 | O 63% |
| 121 | 27.52 to 28.03 | 0.26 | 0.01 | 0.237 | O 70% |
| 122 | 28.37 to 28.75 | 0.21 | 0.02 | 0.221 | O 67% |
| 123 | 28.67 to 29.01 | 0.17 | 0.02 | 0.215 | O 70% |
| 124 | 29.27 to 29.39 | 0.30 | 0.01 | 0.206 | O 62% |
| 125 | 29.44 to 29.69 | 0.26 | 0.03 | 0.201 | O 73% |
| 126 | 29.83 to 30.03 | 0.25 | 0.02 | 0.194 | O 63% |
| 127 | 30.05 to 30.44 | 0.32 | 0.04 | 0.187 | O 62% |
| 128 | 30.42 to 30.72 | 0.27 | 0.09 | 0.183 | O 64% |
| 129 | 30.71 to 31.07 | 0.10 | 0.06 | 0.177 | O 71% |
| 130 | 31.47 to 32.18 | 0.30 | 0.01 | 0.163 | O 58% |
| 131 | 33.09 to 33.49 | 0.16 | 0.01 | 0.140 | O 78% |
| 132 | 34.15 to 34.52 | 0.20 | 0.01 | 0.126 | O 81% |

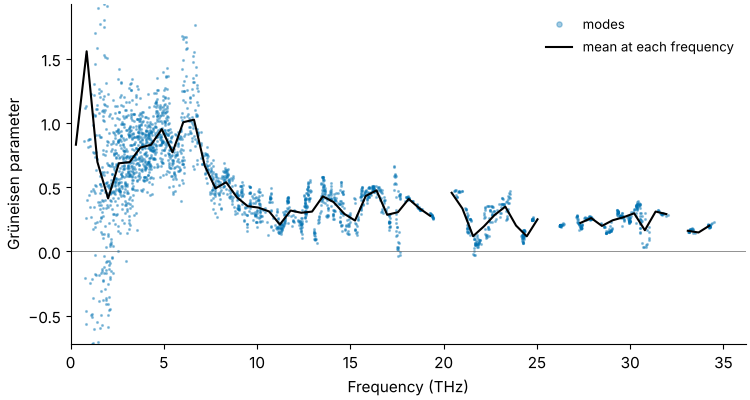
The volume Grüneisen parameters of 2,500 modes of S8 picked at random from the mesh, of which 33 lie outside the plot. A positive one softens as the crystal swells. Modes with a negative one hold 3.1% of the heat capacity at 300 K.

#### Expansion to first order

Warming at a fixed cell builds up a thermal pressure, positive in compression, whose slope with temperature is Σ c·γᵢ/V over the modes, where c is a mode's heat capacity. Letting the cell yield turns that into α = S·Σ c·γ/V. At 300 K, Cv = 2.2050 k per atom and V = 14.098 Å³ per atom, so Cv/V = 2.1594 MPa/K.

| Direction | γ, weighted by heat capacity | Thermal pressure's slope (MPa/K) | α (10⁻⁶/K) |
| --- | --- | --- | --- |
| xx | 0.480 | 1.035 | 6.09 |
| yy | 0.592 | 1.277 | 7.53 |
| zz | 0.740 | 1.599 | 14.21 |
| yz | 0.352 | 0.759 | 37.61 |
| xz | 0.058 | 0.124 | 4.68 |
| xy | 0.065 | 0.140 | 7.24 |

The first three add up to a volume coefficient of 27.8×10⁻⁶/K, and the shears are engineering strains. The tensor's principal values are −8.3, 5.5, 30.7×10⁻⁶/K. Zero-point motion alone swells the static cell by 0.60% in volume. The heat capacity at constant pressure adds T·V·α·C·α, which is 0.0211 k per atom at 300 K.

| T (K) | γ = αBV/Cv | α along a (10⁻⁶/K) | along b | along c | α volume | Volume over the static one (%) | Cp (J/(K mol of atoms)) |
| --- | --- | --- | --- | --- | --- | --- | --- |
| 30 | 0.729 | −0.67 | 1.74 | 9.93 | 4.37 | 0.609 | 2.287 |
| 40 | 0.722 | −0.06 | 2.44 | 12.97 | 6.89 | 0.615 | 3.643 |
| 50 | 0.725 | 0.78 | 3.12 | 15.21 | 9.33 | 0.623 | 4.919 |
| 75 | 0.724 | 2.72 | 4.62 | 18.71 | 14.33 | 0.653 | 7.569 |
| 100 | 0.709 | 3.96 | 5.76 | 20.70 | 17.80 | 0.694 | 9.623 |
| 125 | 0.687 | 4.70 | 6.63 | 21.98 | 20.28 | 0.741 | 11.314 |
| 150 | 0.666 | 5.15 | 7.30 | 22.88 | 22.15 | 0.795 | 12.761 |
| 200 | 0.629 | 5.65 | 8.27 | 24.08 | 24.78 | 0.912 | 15.143 |
| 250 | 0.600 | 5.92 | 8.92 | 24.84 | 26.56 | 1.041 | 17.020 |
| 300 | 0.579 | 6.09 | 9.38 | 25.36 | 27.83 | 1.177 | 18.509 |
| 350 | 0.563 | 6.21 | 9.72 | 25.75 | 28.76 | 1.319 | 19.692 |
| 400 | 0.552 | 6.30 | 9.97 | 26.03 | 29.47 | 1.464 | 20.634 |
| 450 | 0.543 | 6.37 | 10.16 | 26.25 | 30.01 | 1.613 | 21.388 |
| 500 | 0.536 | 6.42 | 10.30 | 26.43 | 30.43 | 1.764 | 21.999 |
| 600 | 0.526 | 6.50 | 10.51 | 26.68 | 31.03 | 2.072 | 22.910 |
| 700 | 0.520 | 6.55 | 10.64 | 26.84 | 31.43 | 2.384 | 23.547 |
| 800 | 0.515 | 6.59 | 10.73 | 26.96 | 31.70 | 2.700 | 24.012 |
| 900 | 0.512 | 6.61 | 10.80 | 27.04 | 31.90 | 3.018 | 24.367 |
| 1000 | 0.510 | 6.63 | 10.85 | 27.10 | 32.04 | 3.338 | 24.648 |

Under 30 K the mesh is too coarse for the few modes that count.

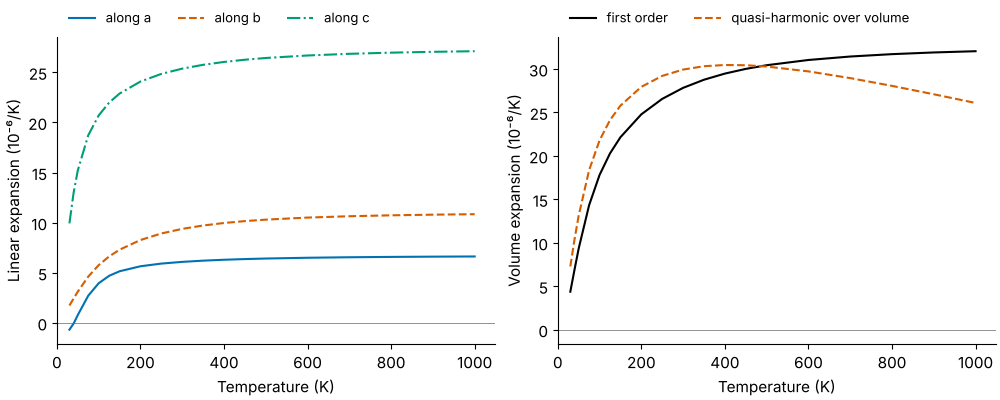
The coefficients of thermal expansion of S8, along the conventional cell's axes to first order (left) and of its volume (right). The quasi-harmonic curve ends where its least free energy leaves the volumes in the fit, or at 1,000 K.

#### The quasi-harmonic approximation over volume

At each of these volumes the cell's shape and the atoms were relaxed in the static potential, and the phonons were calculated again. Energies are in meV per atom, the static one being measured from the static minimum.

| Change (%) | Volume (Å³/atom) | Static energy | Static pressure (GPa) | Lowest mode (THz) | Mean (THz) | Phonons' free energy at 0 K | 300 K | 600 K | 900 K | In the fit |
| --- | --- | --- | --- | --- | --- | --- | --- | --- | --- | --- |
| −3.5 | 13.605 | 2.63 | 1.782 | 0.17 | 11.730 | 72.77 | 37.29 | −57.01 | −187.16 | yes |
| −2.0 | 13.816 | 0.83 | 0.966 | 0.18 | 11.662 | 72.34 | 36.44 | −58.53 | −189.37 | yes |
| −1.0 | 13.957 | 0.20 | 0.465 | 0.19 | 11.614 | 72.05 | 35.75 | −59.79 | −191.22 | yes |
| 0.0 | 14.098 | 0.00 | −0.001 | 0.19 | 11.578 | 71.82 | 35.40 | −60.37 | −192.06 | yes |
| 1.0 | 14.239 | 0.19 | −0.433 | 0.17 | 11.538 | 71.58 | 34.86 | −61.33 | −193.46 | yes |
| 2.0 | 14.380 | 0.75 | −0.826 | 0.18 | 11.501 | 71.35 | 34.36 | −62.24 | −194.79 | yes |
| 3.5 | 14.592 | 2.19 | −1.346 | 0.17 | 11.453 | 71.05 | 33.64 | −63.53 | −196.69 | yes |
| 5.0 | 14.803 | 4.25 | −1.749 | 0.15 | 11.415 | 70.82 | 33.05 | −64.62 | −198.28 | yes |
| 7.0 | 15.085 | 7.66 | −2.101 | 0.15 | 11.386 | 70.63 | 32.59 | −65.44 | −199.49 | yes |
| 9.5 | 15.438 | 12.77 | −2.581 | 0.17 | 11.344 | 70.37 | 32.33 | −65.83 | −200.03 | yes |

The static energy is fitted by a third-order Birch–Murnaghan curve, which gives the calculated pressures within 0.10 GPa, and the phonons' free energy by a parabola, which misses it at 300 K by at most 0.137 meV per atom. Their sum F is least at the equilibrium volume. There B = V·∂²F/∂V², α = (∂s/∂V)/B with s the entropy, and Cp = Cv + T·V·B·α².

| T (K) | Volume (Å³/atom) | B (GPa) | α volume (10⁻⁶/K) | The same to first order | Cp (J/(K mol of atoms)) |
| --- | --- | --- | --- | --- | --- |
| 0 | 14.1743 | 44.7 | 0.0 | 0.0 | 0.000 |
| 50 | 14.1784 | 44.7 | 13.1 | 9.3 | 4.956 |
| 75 | 14.1839 | 44.7 | 18.4 | 14.3 | 7.595 |
| 100 | 14.1912 | 44.6 | 21.8 | 17.8 | 9.639 |
| 125 | 14.1995 | 44.6 | 24.1 | 20.3 | 11.320 |
| 150 | 14.2082 | 44.6 | 25.8 | 22.1 | 12.760 |
| 200 | 14.2274 | 44.5 | 27.9 | 24.8 | 15.128 |
| 250 | 14.2476 | 44.5 | 29.2 | 26.6 | 16.991 |
| 300 | 14.2687 | 44.5 | 29.9 | 27.8 | 18.465 |
| 350 | 14.2902 | 44.5 | 30.3 | 28.8 | 19.632 |
| 400 | 14.3122 | 44.6 | 30.5 | 29.5 | 20.556 |
| 450 | 14.3337 | 44.6 | 30.4 | 30.0 | 21.291 |
| 500 | 14.3557 | 44.7 | 30.3 | 30.4 | 21.880 |
| 600 | 14.3988 | 44.9 | 29.7 | 31.0 | 22.746 |
| 700 | 14.4414 | 45.1 | 28.9 | 31.4 | 23.332 |
| 800 | 14.4826 | 45.5 | 28.1 | 31.7 | 23.743 |
| 900 | 14.5225 | 45.9 | 27.1 | 31.9 | 24.040 |
| 1000 | 14.5610 | 46.4 | 26.1 | 32.0 | 24.261 |

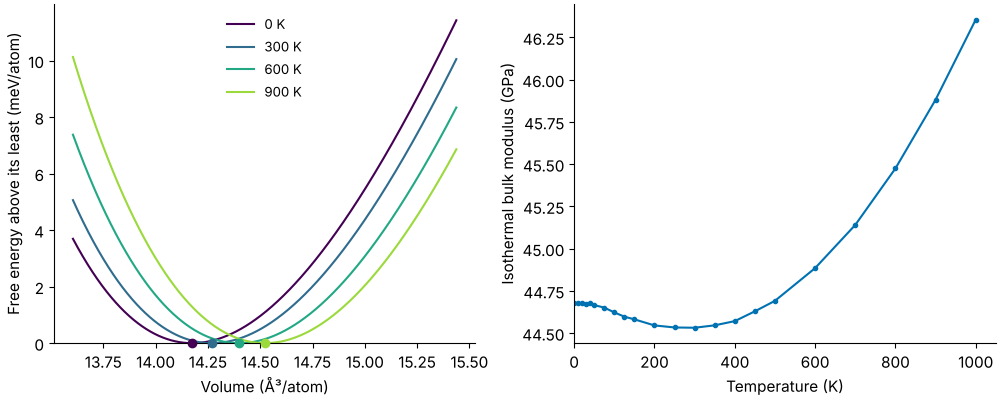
The fitted quasi-harmonic free energy of S8 against volume, each curve measured from its own lowest value, with a dot on each minimum that lies inside the range (left). The bulk modulus is the curvature at the minimum (right).

#### Error bars

The first-order calculation was repeated with a supercell of 1232 atoms, a mesh of 6×6×4 and strains of ±1.0%. Its lowest mode is 0.23 THz. At 300 K the two runs give the following.

| Run | α along a (10⁻⁶/K) | along b | along c | α volume | γ = αBV/Cv | Static B (GPa) | Cp (J/(K mol of atoms)) | Entropy (J/(K mol of atoms)) |
| --- | --- | --- | --- | --- | --- | --- | --- | --- |
| Main | 6.09 | 9.38 | 25.36 | 27.83 | 0.58 | 44.94 | 18.51 | 23.06 |
| Repeated | 15.52 | 6.67 | 17.84 | 33.19 | 0.69 | 44.77 | 18.50 | 23.07 |

The fit over volume was repeated without an outer volume.

| Fit | B (GPa) | α volume (10⁻⁶/K) |
| --- | --- | --- |
| All volumes | 44.53 | 29.93 |
| Without the smallest | 45.82 | 30.21 |
| Without the largest | 43.41 | 30.91 |

| Value | Source | Arithmetic | Change |
| --- | --- | --- | --- |
| Volume expansion, first order (10⁻⁶/K) | supercell, mesh and strain | 33.19 − 27.83 | 5.36 |
| Volume expansion, first order (10⁻⁶/K) | the two theories | 29.93 − 27.83 | 2.10 |
| Volume expansion, quasi-harmonic over volume (10⁻⁶/K) | the two theories | 27.83 − 29.93 | −2.10 |
| Volume expansion, quasi-harmonic over volume (10⁻⁶/K) | the fit's range | 30.91 − 29.93 | 0.98 |
| Grüneisen parameter, αBV/Cv | supercell, mesh and strain | 0.69 − 0.58 | 0.11 |
| Grüneisen parameter, αBV/Cv | the two theories | 2.10 × 0.0208, which is BV/Cv in 10⁶ K | 0.04 |
| Cp (J/(K mol of atoms)) | supercell, mesh and strain | 18.50 − 18.51 | −0.01 |
| Cp (J/(K mol of atoms)) | the expansion's bar | 2 × 5.76/44.52 × 0.18, which is Cp − Cv; 44.52 is the sum of the principal expansions without their signs | 0.05 |
| Vibrational entropy (J/(K mol of atoms)) | supercell, mesh and strain | 23.07 − 23.06 | 0.01 |
| Static bulk modulus (GPa) | supercell, mesh and strain | 44.77 − 44.94 | −0.17 |
| Bulk modulus, quasi-harmonic over volume (GPa) | the fit's range | 45.82 − 44.53 | 1.29 |

A value's bar is the root of the sum of the squares of its changes, and at least one in the last place that is printed.

### The polymorph's values

| At 300 K | Value | Error bar | The bar covers |
| --- | --- | --- | --- |
| Volume expansion, first order (10⁻⁶/K) | 27.8 | ±5.8 | supercell, mesh and strain; the two theories |
| Volume expansion, quasi-harmonic over volume (10⁻⁶/K) | 29.9 | ±2.3 | the two theories; the fit's range |
| Grüneisen parameter, αBV/Cv | 0.58 | ±0.12 | supercell, mesh and strain; the two theories |
| Cp (J/(K mol of atoms)) | 18.51 | ±0.05 | supercell, mesh and strain; the expansion's bar |
| Vibrational entropy (J/(K mol of atoms)) | 23.06 | ±0.01 | supercell, mesh and strain |
| Static bulk modulus (GPa) | 44.9 | ±0.2 | supercell, mesh and strain |
| Bulk modulus, quasi-harmonic over volume (GPa) | 44.5 | ±1.3 | the fit's range |
| Cp (J/(g K)) | 0.503 | ±0.001 | supercell, mesh and strain; the expansion's bar |
| Debye temperature of the hot limit, from the mean square frequency (K) | 913 | not calculated | nothing |

The linear expansion of S8 at 300 K, to first order and in 10⁻⁶/K, is:

| Run | Along a | Along b | Along c | Least principal value | Middle | Greatest |
| --- | --- | --- | --- | --- | --- | --- |
| Main | 6.1 | 9.4 | 25.4 | −8.3 | 5.5 | 30.7 |
| Repeated with other settings | 15.5 | 6.7 | 17.8 | −5.1 | 13.3 | 24.9 |

As a test, six supercells were drawn from the harmonic phonons' own distribution of displacements, with zero-point motion. This is the rms force that the harmonic constants miss in them, as a share of the whole, at the first of 100, 300 and 600 K where it passes 40%. The test's supercell is smaller than the phonons', and has harmonic constants of its own. A large share need not shift an element's mean frequency much.

| T (K) | All atoms of S8 | O | Si | Cu | Se | Sr |
| --- | --- | --- | --- | --- | --- | --- |
| 600 | 34% | 36% | 26% | 39% | 38% | 44% |

No bar covers anharmonicity beyond the quasi-harmonic level or the functional's error. With the force constants interpolated between the supercell's own wave vectors, S8 has imaginary modes down to 0.13i THz, which are left out of any sum that meets them. At q = (0, 0, −1/7) in the conventional cell's reciprocal axes, interpolation gives 0.13i THz, and a supercell that holds that wave vector gives 0.24 THz. So that mode is an artefact of the interpolation. For Sr in S8 44% of the rms force isn't harmonic at 600 K, so that element's motion is rough from there. No separate long-range electric term is added to the phonons, so the splitting of longitudinal from transverse optical modes is missing at Γ and rough near it. Values above room temperature assume that the phase survives.

The route over volume fits a parabola to the phonons' free energy and entropy. On the same volumes, other polynomials give:

| T (K) | Fit | Volume expansion (10⁻⁶/K) | Bulk modulus (GPa) |
| --- | --- | --- | --- |
| 300 | Parabola, as above | 29.9 | 44.5 |
| 300 | Cubic | 33.7 | 42.7 |
| 300 | Quartic | 32.7 | 42.3 |

So these quasi-harmonic values hang on the fit's order, which no bar covers. The higher orders also follow the noise more, so they don't replace the parabola's.

The quasi-harmonic bulk modulus rises on warming here, which is suspect. The scan over volume keeps the shape of least static energy at each volume, and not that of least free energy. In another structure, where that was tested by freeing all six strains, it had left the expansion above 300 K too low. So the quasi-harmonic values are rough, most of all when hot.

## Inelastic neutron scattering of polymorph S8

The phonons here are calculated in the learned interatomic potential that was used for the structure search.

A neutron that creates a phonon loses that phonon's energy, so the scattering at each momentum transfer Q maps the spectrum. For one mode of angular frequency ω and eigenvector e, the strength is |Σ b·exp(−Q·U·Q/2)·(Q·e)/√m|²·(n + 1)·ħ/(2ω). Σ runs over the primitive cell's N atoms, b is the natural element's coherent scattering length in pymatgen's table, U the atom's mean square displacement, m its mass and n the mode's occupation. The dynamical matrix is taken at Q with the atoms' positions in its phases, so e already holds the phase factor through which the atoms interfere. S(Q, E) is the sum of the strengths in an energy bin, averaged over the directions of Q, and divided by N and by the bin's width. Modes under 0.1 THz are left out.

### Polymorph S8

The phonons are the learned potential's, from a supercell of 3124 atoms. In each of 40 shells of Q, 0.25 1/Å thick, 100 vectors were drawn at random. The table gives S(Q, E) in thousandths of fm² per meV and atom, averaged over ranges of Q in 1/Å. Empty rows are skipped. Below the optical modes the scattering comes from few of the vectors, and is the least sure. Warming fills the low modes, but its thermal factor also weakens every one-phonon line, so the warm spectrum can lie under the cold one at high energies.

| Energy (meV) | 20 K, Q 0 to 2 | 20 K, Q 2 to 4 | 20 K, Q 4 to 6 | 20 K, Q 6 to 8 | 20 K, Q 8 to 10 | 300 K, Q 2 to 10 |
| --- | --- | --- | --- | --- | --- | --- |
| 0.0 to 2.6 | 1.2 | 10.4 | 25.9 | 38.3 | 115.1 | 258.1 |
| 2.6 to 5.2 | 3.9 | 41.4 | 118.2 | 195.2 | 277.1 | 476.7 |
| 5.2 to 7.8 | 5.4 | 48.2 | 139.2 | 239.4 | 348.7 | 425.9 |
| 7.8 to 10.4 | 5.7 | 50.2 | 142.3 | 234.3 | 348.2 | 327.8 |
| 10.4 to 13.0 | 4.5 | 37.4 | 104.7 | 177.6 | 259.2 | 205.9 |
| 13.0 to 15.6 | 4.0 | 30.5 | 82.7 | 147.4 | 219.7 | 146.1 |
| 15.6 to 18.2 | 3.5 | 26.6 | 70.8 | 125.0 | 177.0 | 110.3 |
| 18.2 to 20.8 | 2.7 | 21.3 | 58.2 | 97.4 | 141.8 | 79.0 |
| 20.8 to 23.4 | 2.6 | 19.2 | 52.9 | 90.8 | 128.7 | 67.9 |
| 23.4 to 26.1 | 1.5 | 12.2 | 33.0 | 54.3 | 79.7 | 38.9 |
| 26.1 to 28.7 | 1.2 | 9.7 | 26.4 | 44.3 | 63.9 | 31.5 |
| 28.7 to 31.3 | 1.0 | 6.8 | 20.5 | 34.1 | 49.4 | 21.7 |
| 31.3 to 33.9 | 1.0 | 7.6 | 20.6 | 35.1 | 53.5 | 22.4 |
| 33.9 to 36.5 | 1.0 | 7.1 | 19.7 | 33.8 | 48.7 | 20.4 |
| 36.5 to 39.1 | 0.8 | 5.9 | 16.4 | 27.2 | 44.2 | 17.3 |
| 39.1 to 41.7 | 1.0 | 6.5 | 18.0 | 31.7 | 45.5 | 17.2 |
| 41.7 to 44.3 | 0.4 | 3.2 | 9.0 | 14.0 | 22.4 | 8.4 |
| 44.3 to 46.9 | 0.7 | 5.0 | 13.4 | 22.7 | 34.2 | 12.0 |
| 46.9 to 49.5 | 0.9 | 5.2 | 14.5 | 24.1 | 36.2 | 12.5 |
| 49.5 to 52.1 | 0.7 | 4.3 | 12.5 | 20.5 | 31.6 | 11.4 |
| 52.1 to 54.7 | 0.8 | 4.8 | 14.0 | 23.2 | 36.6 | 12.3 |
| 54.7 to 57.3 | 0.8 | 5.0 | 13.6 | 23.0 | 36.7 | 12.7 |
| 57.3 to 59.9 | 0.8 | 4.7 | 12.6 | 22.2 | 33.4 | 11.2 |
| 59.9 to 62.5 | 0.5 | 2.9 | 8.4 | 14.0 | 22.2 | 7.4 |
| 62.5 to 65.1 | 0.7 | 4.1 | 10.4 | 18.0 | 28.2 | 9.6 |
| 65.1 to 67.7 | 0.7 | 3.7 | 9.6 | 17.2 | 26.7 | 8.7 |
| 67.7 to 70.3 | 0.3 | 1.6 | 4.2 | 7.3 | 11.9 | 4.0 |
| 70.3 to 72.9 | 0.7 | 3.6 | 9.3 | 15.2 | 25.9 | 8.2 |
| 72.9 to 75.5 | 0.2 | 1.4 | 3.7 | 6.1 | 10.1 | 3.4 |
| 75.5 to 78.2 | 0.2 | 1.2 | 3.3 | 5.5 | 9.5 | 3.1 |
| 78.2 to 80.8 | 0.2 | 1.1 | 2.7 | 4.4 | 8.0 | 2.5 |
| 83.4 to 86.0 | 0.1 | 0.4 | 1.2 | 2.1 | 3.4 | 1.2 |
| 86.0 to 88.6 | 0.4 | 2.5 | 5.9 | 10.1 | 16.0 | 5.4 |
| 88.6 to 91.2 | 0.3 | 2.7 | 6.0 | 11.4 | 16.6 | 5.1 |
| 91.2 to 93.8 | 0.4 | 2.8 | 6.0 | 11.5 | 16.3 | 5.3 |
| 93.8 to 96.4 | 0.2 | 1.6 | 3.7 | 6.9 | 9.7 | 3.2 |
| 96.4 to 99.0 | 0.1 | 0.9 | 2.1 | 4.1 | 5.6 | 1.9 |
| 99.0 to 101.6 | 0.5 | 2.2 | 5.0 | 9.9 | 14.2 | 3.9 |
| 101.6 to 104.2 | 0.3 | 1.1 | 2.3 | 4.9 | 7.5 | 2.3 |
| 106.8 to 109.4 | 0.2 | 1.0 | 2.1 | 4.3 | 6.2 | 2.0 |
| 109.4 to 112.0 | 0.0 | 0.0 | 0.1 | 0.1 | 0.3 | 0.1 |
| 112.0 to 114.6 | 0.3 | 2.1 | 3.9 | 8.3 | 11.4 | 4.2 |
| 114.6 to 117.2 | 0.1 | 0.8 | 1.5 | 3.2 | 4.1 | 1.6 |
| 117.2 to 119.8 | 0.3 | 1.5 | 3.1 | 6.8 | 8.7 | 3.4 |
| 119.8 to 122.4 | 0.2 | 1.6 | 3.2 | 6.8 | 8.4 | 3.4 |
| 122.4 to 125.0 | 0.2 | 1.3 | 2.5 | 6.2 | 7.2 | 2.8 |
| 125.0 to 127.6 | 0.2 | 1.9 | 3.3 | 8.0 | 9.8 | 3.6 |
| 127.6 to 130.3 | 0.1 | 0.5 | 0.9 | 2.2 | 2.7 | 1.1 |
| 130.3 to 132.9 | 0.1 | 0.8 | 1.3 | 3.2 | 3.6 | 1.5 |
| 132.9 to 135.5 | 0.0 | 0.0 | 0.0 | 0.0 | 0.0 | 0.0 |
| 135.5 to 138.1 | 0.1 | 0.8 | 1.5 | 3.5 | 4.6 | 1.5 |
| 138.1 to 140.7 | 0.0 | 0.0 | 0.1 | 0.1 | 0.2 | 0.1 |
| 140.7 to 143.3 | 0.1 | 0.8 | 1.6 | 3.8 | 5.0 | 1.7 |

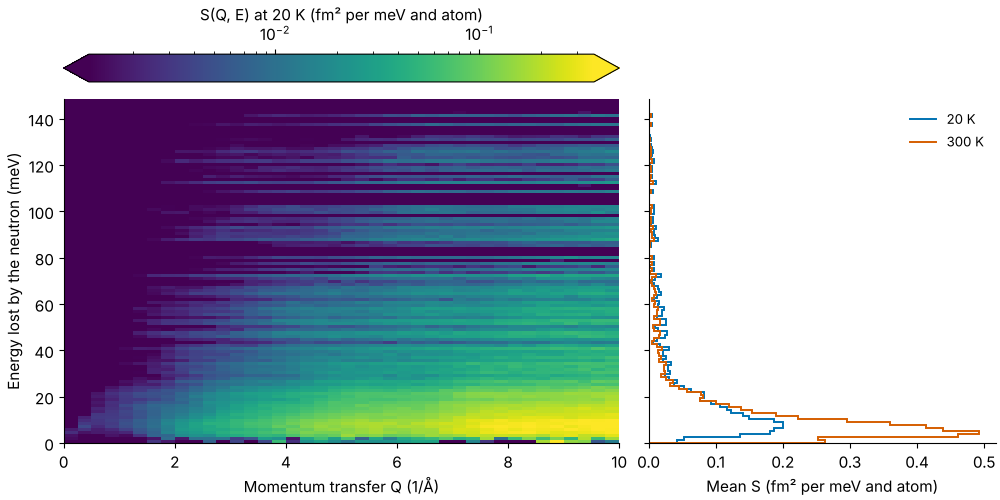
The coherent one-phonon scattering by a powder of S8 at 20 K (left, on a logarithmic scale), and its mean over Q from 2 to 10 1/Å at two temperatures (right). The speckle comes from sampling 100 vectors in each shell of Q.

These are the peaks of the mean spectrum at 20 K. A peak is a bin, 1.30 meV wide, that stands over three combined standard errors above the dip between it and any higher one. The search starts after the first bin that lies wholly above 0.1 THz, and at most the ten highest are listed.

| Energy (meV) | THz | S (fm² per meV and atom) | Standard error of S over ten batches of directions |
| --- | --- | --- | --- |
| 7.2 | 1.73 | 0.2008 | ±0.0030 |
| 21.5 | 5.20 | 0.0832 | ±0.0011 |
| 26.7 | 6.46 | 0.0424 | ±0.0007 |
| 30.6 | 7.40 | 0.0315 | ±0.0006 |
| 34.5 | 8.35 | 0.0338 | ±0.0004 |
| 37.1 | 8.98 | 0.0259 | ±0.0004 |
| 41.0 | 9.92 | 0.0301 | ±0.0005 |
| 47.5 | 11.50 | 0.0267 | ±0.0003 |
| 52.8 | 12.76 | 0.0265 | ±0.0006 |
| 58.0 | 14.02 | 0.0223 | ±0.0002 |

### Limits

As a test, six supercells were drawn from the harmonic phonons' own distribution of displacements, with zero-point motion. This is the rms force that the harmonic constants miss in them, as a share of the whole, at the first of 100, 300 and 600 K where it passes 40%. The test's supercell is smaller than the phonons', and has harmonic constants of its own. A large share need not shift an element's mean frequency much.

| T (K) | All atoms of S8 | O | Si | Cu | Se | Sr |
| --- | --- | --- | --- | --- | --- | --- |
| 600 | 34% | 36% | 26% | 39% | 38% | 44% |

The bars cover the sampling alone. Incoherent scattering, absorption, scattering by several phonons and the modes' widths are left out, as is which Q and E an instrument can reach. With the force constants interpolated between the supercell's own wave vectors, S8 has imaginary modes down to 0.13i THz, which are left out of any sum that meets them. At q = (0, 0, −1/7) in the conventional cell's reciprocal axes, interpolation gives 0.13i THz, and a supercell that holds that wave vector gives 0.24 THz. So that mode is an artefact of the interpolation. For Sr in S8 44% of the rms force isn't harmonic at 600 K, so that element's motion is rough from there. No separate long-range electric term is added to the phonons, so the splitting of longitudinal from transverse optical modes is missing at Γ and rough near it.

## Powder patterns and thermal motion of polymorph S8

DFT here is VASP in r²SCAN+rVV10.

The phonons here are calculated in the learned interatomic potential that was used for the structure search.

A powder pattern is how a laboratory would recognise the phase. The lines' places follow from the cell by Bragg's law, λ = 2d sin θ, and their strengths from the structure factor F = Σ f·exp(−2π² g·U·g)·exp(2πi g·r), summed over the atoms. Here g is the reciprocal vector of length 1/d, r an atom's place, U its tensor of mean square displacements, and f its scattering strength. For X-rays f starts at the atomic number and falls with sin θ/λ, and for neutrons it's a fixed length, which doesn't grow with the atomic number. Both come from standard tables for neutral, natural atoms. The wavelength is set to λ = 1.5406 Å (copper Kα₁) throughout.

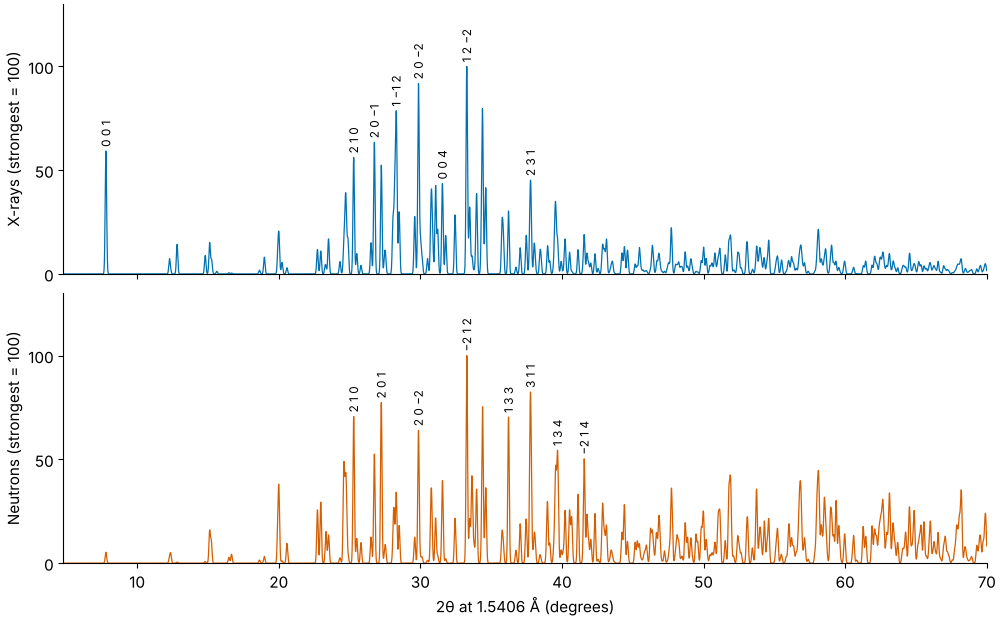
The calculated powder pattern of S8, for X-rays (top) and neutrons (bottom). Lines are given a full width of 0.12°, and some strong peaks are labelled, in the conventional cell of S8, by the reflection that adds the most at their top.

### Polymorph S8

DFT's static cell, in P1, has a = 7.189, b = 7.864 and c = 11.908 Å, with α = 71.2°, β = 86.3° and γ = 73.4°. The thermal strain comes from the learned potential's phonons in twelve strained cells. To first order it is the elastic compliance times Σ E·γ/V, where E is a mode's energy with its zero-point part, γ its Grüneisen tensor and V the volume. At 300 K that gives 0.23%, 0.40% and 0.91% along a, b and c. The cell then has a = 7.206, b = 7.895 and c = 12.016 Å, with α = 70.7°, β = 86.2° and γ = 73.3°, which is 1.2% larger in volume. The fractional coordinates are left as DFT's.

#### Thermal motion

An atom of mass m has U = Σ E·e·e*/(m·ω²), averaged over the mesh's wave vectors and summed over the branches, where E is a mode's energy with its zero-point part and e the atom's part of its eigenvector. These come from the learned potential's harmonic phonons, on a mesh of 8×8×6. A finite mesh misses a little of the longest waves' motion. At 300 K the distinct sites have the following, in Å², with B = 8π²U for the mean.

| Element and Wyckoff letter | x | y | z | Least U | Middle | Greatest | Mean U | B |
| --- | --- | --- | --- | --- | --- | --- | --- | --- |
| O a | 0.5387 | 0.4375 | 0.8290 | 0.0080 | 0.0133 | 0.0202 | 0.0138 | 1.09 |
| O a | 0.4873 | 0.1001 | 0.9062 | 0.0070 | 0.0134 | 0.0456 | 0.0220 | 1.74 |
| O a | 0.4614 | 0.2375 | 0.5128 | 0.0090 | 0.0143 | 0.0193 | 0.0142 | 1.12 |
| O a | 0.0778 | 0.3684 | 0.5385 | 0.0072 | 0.0111 | 0.0182 | 0.0122 | 0.96 |
| O a | 0.3381 | 0.3386 | 0.6968 | 0.0073 | 0.0151 | 0.0239 | 0.0154 | 1.22 |
| O a | 0.2717 | 0.0323 | 0.6736 | 0.0077 | 0.0087 | 0.0185 | 0.0116 | 0.92 |
| O a | 0.0531 | 0.6010 | 0.2857 | 0.0125 | 0.0202 | 0.0307 | 0.0211 | 1.67 |
| O a | 0.2754 | 0.2520 | 0.3026 | 0.0103 | 0.0183 | 0.0227 | 0.0171 | 1.35 |
| O a | 0.8991 | 0.5794 | 0.7150 | 0.0085 | 0.0103 | 0.0148 | 0.0112 | 0.88 |
| O a | 0.8671 | 0.6655 | 0.9129 | 0.0083 | 0.0126 | 0.0150 | 0.0120 | 0.94 |
| O a | 0.1972 | 0.5024 | 0.1044 | 0.0111 | 0.0252 | 0.0587 | 0.0317 | 2.50 |
| O a | 0.1832 | 0.3961 | 0.8878 | 0.0074 | 0.0103 | 0.0161 | 0.0113 | 0.89 |
| O a | 0.3114 | 0.7218 | 0.4283 | 0.0090 | 0.0138 | 0.0261 | 0.0163 | 1.29 |
| O a | 0.6946 | 0.5832 | 0.4085 | 0.0104 | 0.0113 | 0.0249 | 0.0155 | 1.23 |
| O a | 0.3796 | 0.7956 | 0.9657 | 0.0101 | 0.0201 | 0.0313 | 0.0205 | 1.62 |
| O a | 0.2906 | 0.0045 | 0.1064 | 0.0090 | 0.0141 | 0.0338 | 0.0190 | 1.50 |
| O a | 0.5675 | 0.8142 | 0.5292 | 0.0115 | 0.0125 | 0.0290 | 0.0177 | 1.39 |
| O a | 0.6712 | 0.8279 | 0.0878 | 0.0086 | 0.0113 | 0.0234 | 0.0144 | 1.14 |
| O a | 0.9337 | 0.0702 | 0.7865 | 0.0092 | 0.0118 | 0.0211 | 0.0140 | 1.11 |
| O a | 0.1464 | 0.7451 | 0.7681 | 0.0071 | 0.0106 | 0.0186 | 0.0121 | 0.96 |
| O a | 0.8736 | 0.1252 | 0.0815 | 0.0104 | 0.0125 | 0.0204 | 0.0144 | 1.14 |
| O a | 0.7214 | 0.3610 | 0.1999 | 0.0108 | 0.0119 | 0.0249 | 0.0159 | 1.25 |
| O a | 0.9652 | 0.9961 | 0.5737 | 0.0087 | 0.0147 | 0.0150 | 0.0128 | 1.01 |
| O a | 0.9076 | 0.0169 | 0.3174 | 0.0086 | 0.0144 | 0.0414 | 0.0215 | 1.69 |
| Si a | 0.0663 | 0.9722 | 0.6982 | 0.0071 | 0.0078 | 0.0101 | 0.0083 | 0.66 |
| Si a | 0.2824 | 0.2500 | 0.6018 | 0.0067 | 0.0077 | 0.0087 | 0.0077 | 0.61 |
| Si a | 0.3919 | 0.3161 | 0.8313 | 0.0065 | 0.0089 | 0.0096 | 0.0083 | 0.66 |
| Si a | 0.0188 | 0.5917 | 0.8214 | 0.0066 | 0.0080 | 0.0087 | 0.0077 | 0.61 |
| Si a | 0.4580 | 0.9227 | 0.0208 | 0.0075 | 0.0087 | 0.0105 | 0.0089 | 0.70 |
| Cu a | 0.7045 | 0.1048 | 0.5617 | 0.0097 | 0.0156 | 0.0174 | 0.0142 | 1.12 |
| Cu a | 0.8970 | 0.3268 | 0.7485 | 0.0086 | 0.0156 | 0.0163 | 0.0135 | 1.06 |
| Cu a | 0.7245 | 0.3022 | 0.9510 | 0.0089 | 0.0163 | 0.0200 | 0.0151 | 1.19 |
| Cu a | 0.2150 | 0.2589 | 0.0991 | 0.0147 | 0.0200 | 0.0449 | 0.0265 | 2.10 |
| Cu a | 0.6680 | 0.7227 | 0.2485 | 0.0098 | 0.0156 | 0.0201 | 0.0152 | 1.20 |
| Cu a | 0.3080 | 0.8858 | 0.2711 | 0.0122 | 0.0176 | 0.0229 | 0.0176 | 1.39 |
| Cu a | 0.4445 | 0.0481 | 0.4140 | 0.0100 | 0.0188 | 0.0224 | 0.0171 | 1.35 |
| Cu a | 0.7890 | 0.5185 | 0.0569 | 0.0106 | 0.0146 | 0.0262 | 0.0171 | 1.35 |
| Se a | 0.2715 | 0.4898 | 0.2419 | 0.0125 | 0.0142 | 0.0213 | 0.0160 | 1.26 |
| Se a | 0.5214 | 0.6189 | 0.5124 | 0.0087 | 0.0099 | 0.0127 | 0.0105 | 0.83 |
| Se a | 0.7373 | 0.1323 | 0.2058 | 0.0100 | 0.0113 | 0.0163 | 0.0125 | 0.99 |
| Sr a | 0.5441 | 0.7533 | 0.7890 | 0.0086 | 0.0125 | 0.0194 | 0.0135 | 1.07 |
| Sr a | 0.9444 | 0.2932 | 0.3815 | 0.0094 | 0.0110 | 0.0155 | 0.0120 | 0.94 |
| Sr a | 0.9646 | 0.7110 | 0.4865 | 0.0079 | 0.0096 | 0.0140 | 0.0105 | 0.83 |
| Sr a | 0.0175 | 0.8532 | 0.0049 | 0.0105 | 0.0133 | 0.0167 | 0.0135 | 1.07 |

| T (K) | Mean U of O | Mean U of Si | Mean U of Cu | Mean U of Se | Mean U of Sr |
| --- | --- | --- | --- | --- | --- |
| 0 | 0.0040 | 0.0019 | 0.0027 | 0.0019 | 0.0019 |
| 100 | 0.0068 | 0.0034 | 0.0062 | 0.0047 | 0.0045 |
| 200 | 0.0113 | 0.0058 | 0.0115 | 0.0088 | 0.0084 |
| 300 | 0.0162 | 0.0082 | 0.0170 | 0.0130 | 0.0124 |
| 400 | 0.0211 | 0.0107 | 0.0226 | 0.0172 | 0.0164 |
| 600 | 0.0312 | 0.0158 | 0.0338 | 0.0258 | 0.0245 |
| 900 | 0.0464 | 0.0235 | 0.0505 | 0.0386 | 0.0367 |

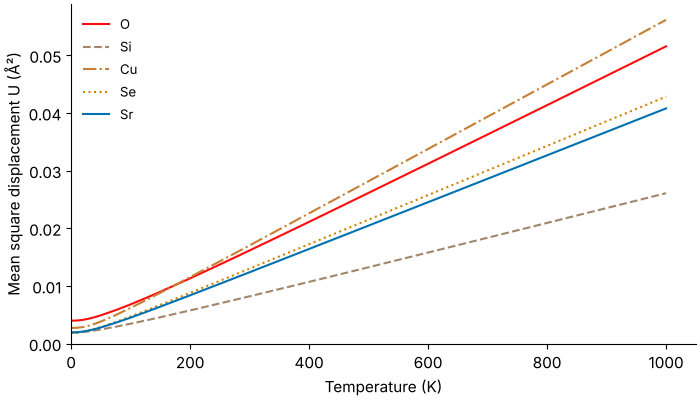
The harmonic mean square displacement along one direction in S8, averaged over directions and over each element's atoms. What remains at 0 K is zero-point motion.

#### The strongest X-ray line, worked through

For 1 3 2, d = 2.6055 Å, so 2θ = 34.39° and sin θ/λ = 0.1919 per Å. Each element's sum is over its atoms in the calculated cell of 44, and holds their phases and thermal factors.

| Element | f (electrons) | Sum, real part | Imaginary part |
| --- | --- | --- | --- |
| O | 5.76 | −2.516 | 0.837 |
| Si | 9.83 | −0.661 | 3.009 |
| Cu | 23.83 | −3.838 | 3.597 |
| Se | 27.29 | −1.567 | 1.223 |
| Sr | 30.35 | −1.493 | 0.060 |

Adding f times each sum gives |F| = 253.6 electrons. The line's strength is |F|² times the number of equivalent reflections, 2, times the Lorentz and polarisation factor (1 + cos²2θ)/(sin²θ·cos θ) = 20.1. Neutrons have the same form without the factor 1 + cos²2θ.

#### Lines

From 2θ = 3.1° to 70°, 491 distinct reflections reach 1% of the strongest for X-rays or for neutrons. These are the 150 strongest. Reflections that overlap are listed apart.

| h k l | d (Å) | 2θ (°) | Equivalents | X-ray F (electrons) | X-ray strength (strongest = 100) | Neutron F (fm) | Neutron strength (strongest = 100) |
| --- | --- | --- | --- | --- | --- | --- | --- |
| 0 0 1 | 11.3343 | 7.79 | 2 | 51.5 | 88.0 | 5.7 | 7.3 |
| 1 0 0 | 6.8996 | 12.82 | 2 | 41.7 | 21.2 | 2.9 | 0.7 |
| 1 0 −1 | 5.9783 | 14.81 | 2 | 38.2 | 13.3 | 4.1 | 1.1 |
| 1 1 0 | 5.8559 | 15.12 | 2 | 50.6 | 22.2 | 18.5 | 21.1 |
| 1 0 −2 | 4.4490 | 19.94 | 2 | 54.2 | 14.5 | 27.7 | 27.2 |
| −1 1 1 | 4.4325 | 20.02 | 2 | 70.6 | 24.4 | 33.9 | 40.6 |
| 1 0 2 | 4.3127 | 20.58 | 2 | 31.0 | 4.4 | 19.9 | 13.2 |
| 0 1 3 | 3.9081 | 22.74 | 2 | 53.9 | 10.9 | 31.1 | 26.6 |
| 0 1 −2 | 3.8693 | 22.97 | 2 | 66.8 | 16.4 | 38.8 | 40.8 |
| 1 2 1 | 3.8087 | 23.34 | 2 | 27.3 | 2.7 | 27.9 | 20.5 |
| 0 2 1 | 3.7816 | 23.51 | 2 | 70.9 | 17.6 | 20.3 | 10.7 |
| 1 2 0 | 3.6170 | 24.59 | 2 | 76.3 | 18.5 | 50.8 | 61.1 |
| 1 2 2 | 3.6037 | 24.68 | 2 | 78.3 | 19.4 | 32.5 | 24.8 |
| 0 2 2 | 3.5994 | 24.71 | 2 | 86.9 | 23.8 | 23.2 | 12.6 |
| 1 1 3 | 3.5919 | 24.77 | 2 | 94.2 | 27.8 | 41.0 | 39.3 |
| 0 2 0 | 3.5751 | 24.89 | 2 | 87.2 | 23.6 | 15.7 | 5.7 |
| 2 1 0 | 3.5185 | 25.29 | 2 | 166.7 | 83.4 | 66.1 | 98.1 |
| 2 1 1 | 3.4893 | 25.51 | 2 | 70.3 | 14.6 | 27.4 | 16.5 |
| 2 0 0 | 3.4498 | 25.80 | 2 | 46.4 | 6.2 | 25.2 | 13.7 |
| 1 0 −3 | 3.3590 | 26.51 | 2 | 90.7 | 22.3 | 29.1 | 17.4 |
| 2 0 −1 | 3.3298 | 26.75 | 2 | 188.0 | 94.2 | 60.1 | 72.9 |
| 2 0 1 | 3.2715 | 27.24 | 2 | 132.4 | 45.0 | 63.8 | 79.4 |
| 1 0 3 | 3.2704 | 27.25 | 2 | 113.8 | 33.2 | 38.1 | 28.2 |
| 2 1 2 | 3.1772 | 28.06 | 2 | 117.1 | 33.0 | 19.1 | 6.7 |
| 1 2 −1 | 3.1701 | 28.13 | 2 | 72.1 | 12.5 | 41.6 | 31.8 |
| 0 2 3 | 3.1621 | 28.20 | 2 | 151.7 | 54.9 | 18.4 | 6.2 |
| 1 2 3 | 3.1522 | 28.29 | 2 | 147.6 | 51.5 | 44.6 | 36.1 |
| 1 −1 2 | 3.1493 | 28.32 | 2 | 161.1 | 61.3 | 25.0 | 11.3 |
| 0 2 −1 | 3.1293 | 28.50 | 2 | 138.0 | 44.4 | 37.5 | 25.1 |
| 2 2 1 | 3.0157 | 29.60 | 2 | 138.4 | 41.2 | 32.2 | 17.3 |
| 0 1 4 | 2.9892 | 29.87 | 2 | 170.5 | 61.3 | 36.6 | 21.9 |
| 2 0 −2 | 2.9892 | 29.87 | 2 | 188.2 | 74.6 | 63.9 | 66.9 |
| −1 2 1 | 2.9757 | 30.01 | 2 | 105.4 | 23.2 | 14.5 | 3.4 |
| 2 0 2 | 2.9061 | 30.74 | 2 | 124.7 | 30.8 | 42.1 | 27.6 |
| 2 2 2 | 2.9009 | 30.80 | 2 | 135.7 | 36.4 | 44.8 | 31.1 |
| −1 2 2 | 2.8942 | 30.87 | 2 | 94.3 | 17.4 | 6.3 | 0.6 |
| 1 1 −3 | 2.8757 | 31.08 | 2 | 180.2 | 62.9 | 44.5 | 30.1 |
| 1 −2 0 | 2.8623 | 31.22 | 2 | 127.1 | 31.0 | 18.1 | 4.9 |
| 0 0 4 | 2.8336 | 31.55 | 2 | 158.6 | 47.1 | 46.9 | 32.4 |
| 1 1 4 | 2.8312 | 31.58 | 2 | 62.6 | 7.3 | 32.5 | 15.6 |
| 2 −1 0 | 2.8127 | 31.79 | 2 | 122.0 | 27.5 | 14.3 | 3.0 |
| 2 1 3 | 2.7571 | 32.45 | 2 | 154.8 | 42.3 | 46.2 | 30.0 |
| 1 2 −2 | 2.6905 | 33.27 | 2 | 222.9 | 83.0 | 54.4 | 39.6 |
| −2 1 2 | 2.6900 | 33.28 | 2 | 194.5 | 63.1 | 83.4 | 93.0 |
| 1 2 4 | 2.6741 | 33.48 | 2 | 169.4 | 47.3 | 47.0 | 29.2 |
| −1 1 4 | 2.6623 | 33.64 | 2 | 81.9 | 10.9 | 61.7 | 50.0 |
| 2 −1 1 | 2.6366 | 33.97 | 2 | 184.6 | 54.4 | 60.3 | 46.8 |
| 1 −2 1 | 2.6104 | 34.33 | 2 | 136.2 | 29.0 | 24.2 | 7.4 |
| 1 3 2 | 2.6055 | 34.39 | 2 | 253.6 | 100.0 | 89.1 | 100.0 |
| 2 0 −3 | 2.5888 | 34.62 | 2 | 188.8 | 54.6 | 61.8 | 47.4 |
| 0 3 2 | 2.5087 | 35.76 | 2 | 130.7 | 24.4 | 37.4 | 16.4 |
| 0 3 1 | 2.5025 | 35.86 | 2 | 133.4 | 25.3 | 31.6 | 11.7 |
| 1 3 0 | 2.4782 | 36.22 | 2 | 117.6 | 19.2 | 42.8 | 20.9 |
| 1 3 3 | 2.4777 | 36.23 | 2 | 136.9 | 26.0 | 82.0 | 76.9 |
| 2 1 −3 | 2.4246 | 37.05 | 2 | 119.1 | 18.7 | 49.0 | 26.3 |
| 0 3 3 | 2.3996 | 37.45 | 2 | 40.0 | 2.1 | 36.4 | 14.3 |
| 0 1 5 | 2.3979 | 37.48 | 2 | 139.0 | 24.9 | 37.3 | 14.9 |
| 0 1 −4 | 2.3816 | 37.74 | 2 | 142.0 | 25.6 | 50.4 | 27.0 |
| 3 1 1 | 2.3798 | 37.77 | 2 | 105.6 | 14.1 | 64.6 | 44.2 |
| 2 3 1 | 2.3776 | 37.81 | 2 | 157.5 | 31.3 | 64.2 | 43.6 |
| −1 2 4 | 2.3638 | 38.04 | 2 | 125.8 | 19.7 | 38.5 | 15.5 |
| 1 1 5 | 2.3089 | 38.98 | 2 | 113.2 | 15.1 | 60.1 | 36.1 |
| 3 0 0 | 2.2999 | 39.14 | 2 | 88.5 | 9.2 | 36.4 | 13.2 |
| 1 2 −3 | 2.2801 | 39.49 | 2 | 130.6 | 19.6 | 33.4 | 10.9 |
| 3 2 1 | 2.2763 | 39.56 | 2 | 184.9 | 39.1 | 74.1 | 53.5 |
| 1 3 −1 | 2.2707 | 39.66 | 2 | 87.7 | 8.7 | 43.9 | 18.7 |
| 1 3 4 | 2.2701 | 39.67 | 2 | 56.6 | 3.6 | 50.0 | 24.3 |
| 1 2 5 | 2.2668 | 39.73 | 2 | 62.9 | 4.5 | 48.7 | 23.0 |
| 3 0 1 | 2.2401 | 40.23 | 2 | 133.1 | 19.5 | 58.2 | 32.0 |
| 2 0 −4 | 2.2245 | 40.52 | 2 | 65.2 | 4.6 | 49.1 | 22.5 |
| −2 2 2 | 2.2163 | 40.68 | 2 | 33.0 | 1.2 | 51.2 | 24.3 |
| 0 3 −1 | 2.1928 | 41.13 | 2 | 127.4 | 17.0 | 68.9 | 43.1 |
| 1 −1 4 | 2.1721 | 41.54 | 2 | 77.3 | 6.1 | 38.4 | 13.2 |
| −2 1 4 | 2.1705 | 41.57 | 2 | 138.9 | 19.7 | 73.3 | 48.0 |
| −1 3 1 | 2.1612 | 41.76 | 2 | 118.8 | 14.3 | 59.2 | 31.0 |
| 3 1 −2 | 2.1478 | 42.03 | 2 | 87.7 | 7.7 | 42.4 | 15.7 |
| 1 0 5 | 2.1336 | 42.33 | 2 | 120.3 | 14.2 | 61.8 | 33.0 |
| −2 2 3 | 2.1092 | 42.84 | 2 | 105.1 | 10.6 | 45.9 | 17.8 |
| 3 0 2 | 2.1079 | 42.87 | 2 | 70.6 | 4.8 | 41.7 | 14.7 |
| −1 3 3 | 2.1014 | 43.01 | 2 | 124.0 | 14.6 | 42.8 | 15.4 |
| 3 1 3 | 2.0960 | 43.12 | 2 | 96.2 | 8.7 | 40.7 | 13.9 |
| 3 2 3 | 2.0946 | 43.16 | 2 | 134.3 | 17.0 | 38.3 | 12.3 |
| 2 2 5 | 2.0460 | 44.23 | 2 | 128.8 | 14.8 | 50.2 | 20.1 |
| 1 3 5 | 2.0380 | 44.42 | 2 | 128.5 | 14.5 | 60.4 | 29.0 |
| 3 3 1 | 2.0059 | 45.16 | 2 | 91.0 | 7.0 | 42.3 | 13.8 |
| 3 3 2 | 1.9993 | 45.32 | 2 | 58.5 | 2.9 | 41.4 | 13.2 |
| 1 1 −5 | 1.9614 | 46.25 | 2 | 59.1 | 2.8 | 54.4 | 22.0 |
| 3 0 3 | 1.9374 | 46.86 | 2 | 112.8 | 9.9 | 53.4 | 20.7 |
| 2 4 2 | 1.9044 | 47.72 | 2 | 204.9 | 31.5 | 77.1 | 41.8 |
| 3 1 4 | 1.9018 | 47.79 | 2 | 65.4 | 3.2 | 49.6 | 17.2 |
| 0 0 6 | 1.8891 | 48.13 | 2 | 82.9 | 5.1 | 48.6 | 16.4 |
| −3 1 3 | 1.8849 | 48.24 | 2 | 105.2 | 8.1 | 44.7 | 13.8 |
| 0 4 3 | 1.8684 | 48.69 | 2 | 135.6 | 13.2 | 57.5 | 22.5 |
| 1 4 0 | 1.8623 | 48.87 | 2 | 74.9 | 4.0 | 48.0 | 15.5 |
| 1 −1 5 | 1.8542 | 49.09 | 2 | 119.6 | 10.0 | 49.1 | 16.1 |
| 3 −1 2 | 1.8413 | 49.46 | 2 | 51.6 | 1.8 | 53.4 | 18.8 |
| 1 0 −6 | 1.8369 | 49.59 | 2 | 45.1 | 1.4 | 45.4 | 13.6 |
| 2 2 −4 | 1.8285 | 49.83 | 2 | 115.8 | 9.1 | 57.0 | 21.2 |
| −1 2 6 | 1.8232 | 49.99 | 2 | 80.5 | 4.4 | 49.8 | 16.1 |
| −1 3 5 | 1.8224 | 50.01 | 2 | 145.7 | 14.3 | 46.0 | 13.7 |
| 0 4 0 | 1.7875 | 51.05 | 2 | 99.6 | 6.4 | 57.5 | 20.8 |
| −2 2 5 | 1.7849 | 51.14 | 2 | 117.7 | 8.9 | 46.4 | 13.5 |
| 1 −2 4 | 1.7839 | 51.16 | 2 | 117.7 | 8.9 | 54.7 | 18.7 |
| −2 3 3 | 1.7643 | 51.77 | 2 | 154.0 | 14.8 | 61.1 | 22.9 |
| 3 1 −4 | 1.7639 | 51.79 | 2 | 101.4 | 6.4 | 59.6 | 21.8 |
| 2 1 6 | 1.7610 | 51.88 | 2 | 147.2 | 13.4 | 68.9 | 29.0 |
| 4 1 −1 | 1.7605 | 51.89 | 2 | 94.9 | 5.6 | 46.3 | 13.1 |
| 4 0 0 | 1.7249 | 53.05 | 2 | 145.8 | 12.5 | 47.5 | 13.3 |
| 2 4 −1 | 1.7047 | 53.73 | 2 | 83.5 | 4.0 | 56.8 | 18.6 |
| 3 −1 3 | 1.7041 | 53.75 | 2 | 103.3 | 6.1 | 63.5 | 23.3 |
| 1 2 7 | 1.6882 | 54.29 | 2 | 84.9 | 4.0 | 65.8 | 24.6 |
| 2 0 −6 | 1.6795 | 54.60 | 2 | 129.1 | 9.2 | 62.5 | 22.0 |
| −1 4 4 | 1.6393 | 56.06 | 2 | 90.6 | 4.3 | 54.2 | 15.8 |
| 2 0 6 | 1.6352 | 56.21 | 2 | 143.8 | 10.7 | 53.5 | 15.4 |
| 1 3 −4 | 1.6207 | 56.76 | 2 | 72.5 | 2.7 | 67.4 | 24.0 |
| 0 0 7 | 1.6192 | 56.81 | 2 | 109.4 | 6.0 | 55.7 | 16.4 |
| −2 2 6 | 1.6184 | 56.85 | 2 | 83.1 | 3.5 | 53.9 | 15.3 |
| 1 4 −2 | 1.6174 | 56.88 | 2 | 130.8 | 8.6 | 60.1 | 19.0 |
| 3 0 5 | 1.5894 | 57.98 | 2 | 94.2 | 4.3 | 61.2 | 19.1 |
| 3 1 −5 | 1.5869 | 58.08 | 2 | 129.8 | 8.1 | 55.1 | 15.5 |
| 3 3 −3 | 1.5858 | 58.12 | 2 | 108.3 | 5.6 | 53.7 | 14.7 |
| 2 4 −2 | 1.5851 | 58.15 | 2 | 156.1 | 11.7 | 70.5 | 25.3 |
| 0 4 6 | 1.5811 | 58.31 | 2 | 128.8 | 7.9 | 61.1 | 18.9 |
| 3 4 −1 | 1.5758 | 58.53 | 2 | 141.3 | 9.4 | 85.1 | 36.5 |
| 1 0 7 | 1.5654 | 58.96 | 2 | 131.9 | 8.1 | 77.9 | 30.2 |
| 3 −1 4 | 1.5631 | 59.05 | 2 | 157.7 | 11.5 | 54.8 | 14.9 |
| 2 5 3 | 1.5557 | 59.36 | 2 | 120.8 | 6.7 | 90.6 | 40.5 |
| 4 1 4 | 1.5516 | 59.53 | 2 | 73.5 | 2.5 | 60.9 | 18.2 |
| 2 5 4 | 1.5267 | 60.60 | 2 | 97.4 | 4.1 | 57.4 | 15.7 |
| −4 1 3 | 1.5119 | 61.26 | 2 | 85.8 | 3.1 | 62.9 | 18.6 |
| −3 3 2 | 1.4978 | 61.90 | 2 | 116.9 | 5.7 | 71.2 | 23.5 |
| −2 4 2 | 1.4878 | 62.36 | 2 | 42.5 | 0.7 | 53.8 | 13.2 |
| 4 1 −4 | 1.4845 | 62.52 | 2 | 104.2 | 4.4 | 57.2 | 14.9 |
| 1 −3 4 | 1.4815 | 62.66 | 2 | 149.4 | 9.0 | 69.7 | 22.1 |
| 2 5 0 | 1.4761 | 62.91 | 2 | 114.3 | 5.2 | 62.0 | 17.4 |
| 3 2 −5 | 1.4716 | 63.13 | 2 | 75.5 | 2.3 | 58.1 | 15.2 |
| −2 4 1 | 1.4709 | 63.16 | 2 | 102.6 | 4.2 | 55.4 | 13.8 |
| −2 2 7 | 1.4660 | 63.39 | 2 | 132.1 | 6.9 | 54.0 | 13.1 |
| 3 5 4 | 1.4429 | 64.53 | 2 | 100.6 | 3.8 | 59.2 | 15.3 |
| 4 1 5 | 1.4424 | 64.56 | 2 | 137.3 | 7.2 | 58.0 | 14.6 |
| −1 2 8 | 1.4359 | 64.88 | 2 | 104.0 | 4.1 | 69.9 | 21.2 |
| 3 −1 5 | 1.4288 | 65.25 | 2 | 88.3 | 2.9 | 56.6 | 13.7 |
| −4 2 1 | 1.4227 | 65.56 | 2 | 123.5 | 5.6 | 80.2 | 27.4 |
| 1 5 −1 | 1.4139 | 66.02 | 2 | 127.4 | 5.9 | 77.4 | 25.3 |
| 2 5 6 | 1.4037 | 66.56 | 2 | 149.5 | 7.9 | 62.6 | 16.4 |
| 5 0 0 | 1.3799 | 67.87 | 2 | 83.2 | 2.4 | 66.6 | 18.0 |
| 0 5 6 | 1.3765 | 68.06 | 2 | 93.2 | 2.9 | 70.4 | 20.1 |
| 5 0 −1 | 1.3750 | 68.14 | 2 | 98.8 | 3.3 | 61.9 | 15.5 |
| −1 3 8 | 1.3739 | 68.21 | 2 | 107.0 | 3.9 | 70.0 | 19.8 |
| 3 0 −7 | 1.3442 | 69.93 | 2 | 107.2 | 3.7 | 61.6 | 14.8 |

### Limits

As a test, six supercells were drawn from the harmonic phonons' own distribution of displacements, with zero-point motion. This is the rms force that the harmonic constants miss in them, as a share of the whole, at the first of 100, 300 and 600 K where it passes 40%. The test's supercell is smaller than the phonons', and has harmonic constants of its own. A large share need not shift an element's mean frequency much.

| T (K) | All atoms of S8 | O | Si | Cu | Se | Sr |
| --- | --- | --- | --- | --- | --- | --- |
| 600 | 34% | 36% | 26% | 39% | 38% | 44% |

Texture, absorption, anomalous scattering and diffuse scattering are left out. With the force constants interpolated between the supercell's own wave vectors, S8 has imaginary modes down to 0.13i THz, which are left out of any sum that meets them. At q = (0, 0, −1/7) in the conventional cell's reciprocal axes, interpolation gives 0.13i THz, and a supercell that holds that wave vector gives 0.24 THz. So that mode is an artefact of the interpolation. For Sr in S8 44% of the rms force isn't harmonic at 600 K, so that element's motion is rough from there. No separate long-range electric term is added to the phonons, so the splitting of longitudinal from transverse optical modes is missing at Γ and rough near it.

## Local structure and the atoms' vibrations of polymorph S8

The phonons here are calculated in the learned interatomic potential that was used for the structure search.

Total scattering and X-ray absorption fine structure see distances between atoms, blurred by vibration. Neighbours tend to move together, so the blur is less than their separate motions would give. For two atoms joined by the unit vector d, the mean square relative displacement is σ² = d·U₁·d + d·U₂·d − 2⟨(d·u₁)(d·u₂)⟩, where U is an atom's own mean square displacement and the last term is summed over all the phonons with their phases.

### Polymorph S8

The phonons are the learned potential's, from a supercell of 3124 atoms and a mesh of 8×8×6 wave vectors. Distances are those of its static structure, with no thermal expansion.

#### Near contacts

Each row is a set of contacts that symmetry makes equal, in the first shell of its two elements. Two elements are listed if their shortest distance is within 1.25 times the larger of their nearest-neighbour distances. A shell ends at the widest gap in their distances that begins within 1.35 times the shortest. σ² is in Å². The last column is the share of the two atoms' separate motion at 300 K that their moving together removes.

| Pair | Length (Å) | In the primitive cell | σ² at 20 K | σ² at 100 K | σ² at 200 K | σ² at 300 K | σ² at 450 K | σ² at 600 K | Correlation |
| --- | --- | --- | --- | --- | --- | --- | --- | --- | --- |
| Si–O | 1.582 | 1 | 0.0016 | 0.0016 | 0.0016 | 0.0017 | 0.0018 | 0.0020 | 88% |
| Si–O | 1.592 | 1 | 0.0017 | 0.0017 | 0.0017 | 0.0017 | 0.0018 | 0.0021 | 92% |
| Si–O | 1.601 | 1 | 0.0017 | 0.0017 | 0.0017 | 0.0018 | 0.0019 | 0.0021 | 91% |
| Si–O | 1.603 | 1 | 0.0017 | 0.0017 | 0.0017 | 0.0018 | 0.0019 | 0.0021 | 90% |
| Si–O | 1.604 | 1 | 0.0017 | 0.0017 | 0.0017 | 0.0018 | 0.0019 | 0.0022 | 88% |
| Si–O | 1.607 | 1 | 0.0017 | 0.0017 | 0.0017 | 0.0018 | 0.0020 | 0.0022 | 90% |
| Si–O | 1.609 | 1 | 0.0017 | 0.0017 | 0.0018 | 0.0018 | 0.0020 | 0.0022 | 89% |
| Si–O | 1.610 | 1 | 0.0017 | 0.0017 | 0.0017 | 0.0018 | 0.0020 | 0.0022 | 89% |
| Si–O | 1.615 | 1 | 0.0018 | 0.0018 | 0.0018 | 0.0018 | 0.0020 | 0.0023 | 89% |
| Si–O | 1.622 | 1 | 0.0018 | 0.0018 | 0.0018 | 0.0019 | 0.0021 | 0.0023 | 90% |
| Si–O | 1.625 | 1 | 0.0017 | 0.0017 | 0.0018 | 0.0019 | 0.0021 | 0.0024 | 88% |
| Si–O | 1.629 | 1 | 0.0018 | 0.0018 | 0.0019 | 0.0019 | 0.0021 | 0.0024 | 89% |
| Si–O | 1.634 | 1 | 0.0018 | 0.0018 | 0.0019 | 0.0019 | 0.0021 | 0.0024 | 87% |
| Si–O | 1.638 | 1 | 0.0018 | 0.0019 | 0.0019 | 0.0020 | 0.0022 | 0.0025 | 90% |
| Si–O | 1.645 | 1 | 0.0019 | 0.0019 | 0.0020 | 0.0021 | 0.0023 | 0.0026 | 89% |
| Si–O | 1.648 | 1 | 0.0019 | 0.0019 | 0.0019 | 0.0020 | 0.0022 | 0.0026 | 86% |
| Si–O | 1.654 | 1 | 0.0019 | 0.0019 | 0.0020 | 0.0021 | 0.0024 | 0.0027 | 87% |
| Si–O | 1.654 | 1 | 0.0019 | 0.0019 | 0.0020 | 0.0020 | 0.0023 | 0.0026 | 87% |
| Si–O | 1.659 | 1 | 0.0019 | 0.0020 | 0.0020 | 0.0021 | 0.0024 | 0.0027 | 87% |
| Si–O | 1.670 | 1 | 0.0020 | 0.0020 | 0.0020 | 0.0021 | 0.0024 | 0.0028 | 86% |
| Cu–O | 1.791 | 1 | 0.0020 | 0.0020 | 0.0021 | 0.0023 | 0.0028 | 0.0034 | 90% |
| Cu–O | 1.824 | 1 | 0.0022 | 0.0022 | 0.0023 | 0.0026 | 0.0032 | 0.0039 | 88% |
| Cu–O | 1.834 | 1 | 0.0022 | 0.0022 | 0.0024 | 0.0027 | 0.0033 | 0.0041 | 87% |
| Cu–O | 1.862 | 1 | 0.0024 | 0.0025 | 0.0027 | 0.0032 | 0.0040 | 0.0050 | 84% |
| Cu–O | 1.872 | 1 | 0.0025 | 0.0025 | 0.0028 | 0.0033 | 0.0042 | 0.0052 | 87% |
| Cu–O | 1.873 | 1 | 0.0026 | 0.0026 | 0.0029 | 0.0033 | 0.0042 | 0.0052 | 84% |
| Cu–O | 1.875 | 1 | 0.0025 | 0.0026 | 0.0028 | 0.0033 | 0.0042 | 0.0052 | 85% |
| Cu–O | 1.875 | 1 | 0.0025 | 0.0025 | 0.0028 | 0.0032 | 0.0041 | 0.0051 | 83% |
| Cu–O | 1.899 | 1 | 0.0026 | 0.0027 | 0.0032 | 0.0038 | 0.0050 | 0.0063 | 83% |
| Cu–O | 1.900 | 1 | 0.0026 | 0.0028 | 0.0032 | 0.0039 | 0.0052 | 0.0065 | 83% |
| Cu–O | 1.901 | 1 | 0.0027 | 0.0028 | 0.0033 | 0.0040 | 0.0053 | 0.0067 | 90% |
| Cu–O | 1.908 | 1 | 0.0028 | 0.0029 | 0.0033 | 0.0039 | 0.0052 | 0.0065 | 85% |
| Cu–O | 1.908 | 1 | 0.0028 | 0.0029 | 0.0033 | 0.0040 | 0.0052 | 0.0066 | 83% |
| Cu–O | 1.913 | 1 | 0.0027 | 0.0028 | 0.0031 | 0.0037 | 0.0048 | 0.0060 | 80% |
| Cu–O | 1.925 | 1 | 0.0030 | 0.0031 | 0.0035 | 0.0042 | 0.0056 | 0.0070 | 82% |
| Cu–O | 1.928 | 1 | 0.0030 | 0.0032 | 0.0038 | 0.0046 | 0.0062 | 0.0079 | 90% |
| Se–O | 1.684 | 1 | 0.0016 | 0.0016 | 0.0016 | 0.0017 | 0.0019 | 0.0022 | 94% |
| Se–O | 1.687 | 1 | 0.0016 | 0.0017 | 0.0017 | 0.0018 | 0.0020 | 0.0024 | 94% |
| Se–O | 1.688 | 1 | 0.0016 | 0.0016 | 0.0016 | 0.0017 | 0.0020 | 0.0023 | 92% |
| Se–O | 1.700 | 1 | 0.0017 | 0.0017 | 0.0017 | 0.0018 | 0.0021 | 0.0025 | 96% |
| Se–O | 1.707 | 1 | 0.0017 | 0.0017 | 0.0018 | 0.0019 | 0.0021 | 0.0025 | 93% |
| Se–O | 1.708 | 1 | 0.0017 | 0.0017 | 0.0018 | 0.0019 | 0.0022 | 0.0026 | 92% |
| Se–O | 1.709 | 1 | 0.0017 | 0.0017 | 0.0017 | 0.0019 | 0.0021 | 0.0025 | 91% |
| Se–O | 1.717 | 1 | 0.0018 | 0.0018 | 0.0018 | 0.0019 | 0.0022 | 0.0026 | 92% |
| Se–O | 1.726 | 1 | 0.0018 | 0.0018 | 0.0019 | 0.0021 | 0.0024 | 0.0029 | 92% |
| Sr–O | 2.381 | 1 | 0.0029 | 0.0032 | 0.0041 | 0.0053 | 0.0073 | 0.0094 | 78% |
| Sr–O | 2.413 | 1 | 0.0037 | 0.0041 | 0.0054 | 0.0071 | 0.0100 | 0.0129 | 83% |
| Sr–O | 2.451 | 1 | 0.0040 | 0.0043 | 0.0055 | 0.0072 | 0.0100 | 0.0129 | 80% |
| Sr–O | 2.452 | 1 | 0.0036 | 0.0040 | 0.0053 | 0.0070 | 0.0097 | 0.0126 | 65% |
| Sr–O | 2.454 | 1 | 0.0036 | 0.0040 | 0.0052 | 0.0068 | 0.0094 | 0.0122 | 64% |
| Sr–O | 2.545 | 1 | 0.0038 | 0.0045 | 0.0064 | 0.0086 | 0.0122 | 0.0159 | 51% |
| Sr–O | 2.564 | 1 | 0.0040 | 0.0048 | 0.0068 | 0.0092 | 0.0131 | 0.0171 | 60% |
| Sr–O | 2.565 | 1 | 0.0049 | 0.0059 | 0.0087 | 0.0120 | 0.0172 | 0.0226 | 62% |
| Sr–O | 2.567 | 1 | 0.0035 | 0.0040 | 0.0055 | 0.0073 | 0.0102 | 0.0133 | 57% |
| Sr–O | 2.572 | 1 | 0.0040 | 0.0049 | 0.0071 | 0.0097 | 0.0138 | 0.0181 | 62% |
| Sr–O | 2.575 | 1 | 0.0038 | 0.0046 | 0.0066 | 0.0089 | 0.0126 | 0.0165 | 54% |
| Sr–O | 2.592 | 1 | 0.0047 | 0.0054 | 0.0076 | 0.0103 | 0.0147 | 0.0193 | 61% |
| Sr–O | 2.593 | 1 | 0.0047 | 0.0055 | 0.0079 | 0.0108 | 0.0154 | 0.0201 | 59% |
| Sr–O | 2.604 | 1 | 0.0048 | 0.0061 | 0.0092 | 0.0127 | 0.0183 | 0.0240 | 59% |
| Sr–O | 2.613 | 1 | 0.0043 | 0.0057 | 0.0085 | 0.0118 | 0.0169 | 0.0222 | 65% |
| Sr–O | 2.625 | 1 | 0.0047 | 0.0061 | 0.0092 | 0.0128 | 0.0184 | 0.0242 | 46% |
| Sr–O | 2.629 | 1 | 0.0058 | 0.0070 | 0.0105 | 0.0146 | 0.0211 | 0.0278 | 52% |
| Sr–O | 2.644 | 1 | 0.0050 | 0.0062 | 0.0090 | 0.0124 | 0.0179 | 0.0235 | 50% |
| Sr–O | 2.646 | 1 | 0.0049 | 0.0061 | 0.0091 | 0.0126 | 0.0181 | 0.0238 | 49% |
| Sr–O | 2.646 | 1 | 0.0053 | 0.0062 | 0.0090 | 0.0124 | 0.0178 | 0.0234 | 48% |
| Sr–O | 2.679 | 1 | 0.0049 | 0.0070 | 0.0113 | 0.0159 | 0.0232 | 0.0306 | 36% |
| Sr–O | 2.784 | 1 | 0.0060 | 0.0084 | 0.0133 | 0.0188 | 0.0274 | 0.0362 | 33% |
| Sr–O | 2.792 | 1 | 0.0068 | 0.0096 | 0.0157 | 0.0224 | 0.0328 | 0.0434 | 33% |
| Sr–O | 2.801 | 1 | 0.0059 | 0.0086 | 0.0141 | 0.0200 | 0.0293 | 0.0387 | 23% |
| Sr–O | 2.804 | 1 | 0.0068 | 0.0101 | 0.0167 | 0.0240 | 0.0352 | 0.0465 | 24% |
| Sr–O | 2.845 | 1 | 0.0076 | 0.0155 | 0.0279 | 0.0409 | 0.0606 | 0.0805 | −3% |
| Sr–O | 2.885 | 1 | 0.0050 | 0.0075 | 0.0121 | 0.0171 | 0.0250 | 0.0330 | 20% |
| Sr–O | 3.012 | 1 | 0.0082 | 0.0160 | 0.0287 | 0.0420 | 0.0622 | 0.0826 | −3% |
| Sr–O | 3.025 | 1 | 0.0092 | 0.0202 | 0.0369 | 0.0542 | 0.0805 | 0.1069 | −17% |
| Sr–Cu | 2.951 | 1 | 0.0029 | 0.0040 | 0.0066 | 0.0094 | 0.0138 | 0.0183 | 64% |

Where a shell is narrow, a measurement sees its thermal σ² and the static variance of its lengths added together. By kind, and split at any gap of over 0.2 Å, these are:

| Pair | Contacts in the primitive cell | Mean length (Å) | Static variance (Å²) | Thermal σ² at 20 K (Å²) | At 300 K | Range of lengths (Å) | Range of σ² at 300 K |
| --- | --- | --- | --- | --- | --- | --- | --- |
| Si–O | 20 | 1.625 | 0.0006 | 0.0018 | 0.0019 | 1.582 to 1.670 | 0.0017 to 0.0021 |
| Cu–O | 16 | 1.881 | 0.0014 | 0.0026 | 0.0035 | 1.791 to 1.928 | 0.0023 to 0.0046 |
| Se–O | 9 | 1.703 | 0.0002 | 0.0017 | 0.0018 | 1.684 to 1.726 | 0.0017 to 0.0021 |
| Sr–O | 29 | 2.647 | 0.0259 | 0.0051 | 0.0157 | 2.381 to 3.025 | 0.0053 to 0.0542 |
| Sr–Cu | 1 | 2.951 | 0.0000 | 0.0029 | 0.0094 | 2.951 to 2.951 | 0.0094 to 0.0094 |

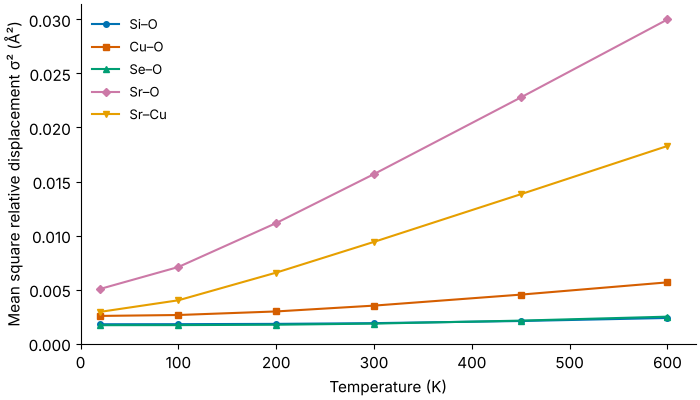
The mean σ² of each kind of near contact in S8. A stiff bond has a small value that rises slowly.

#### Pair distribution

Every pair within 13.5 Å adds a Gaussian of variance σ² at its distance. With ρᵢⱼ(r) the pairs of two elements per Å and per atom, each counted from both of its atoms, ρ the atoms per Å³ and w an element's weight, G(r) = Σ wᵢ·wⱼ·ρᵢⱼ(r)/(⟨w⟩²·r) − 4πr·ρ. Here ρ = 1/14.098. For X-rays w is taken as the atomic number, and for neutrons it is the natural element's scattering length in pymatgen's table. At 300 K, in 1/Å²:

| r (Å) | X-rays | neutrons |
| --- | --- | --- |
| 1.20 | −1.07 | −1.07 |
| 1.30 | −1.16 | −1.16 |
| 1.40 | −1.25 | −1.25 |
| 1.50 | −1.27 | −1.23 |
| 1.60 | 0.32 | 1.33 |
| 1.70 | 1.08 | 1.96 |
| 1.80 | −0.42 | 0.07 |
| 1.90 | −0.03 | 0.70 |
| 2.00 | −1.38 | −1.20 |
| 2.10 | −1.81 | −1.79 |
| 2.20 | −1.86 | −1.82 |
| 2.30 | −1.75 | −1.70 |
| 2.40 | −1.28 | −1.20 |
| 2.50 | −0.56 | −0.01 |
| 2.60 | 0.20 | 1.89 |
| 2.70 | 0.00 | 1.40 |
| 2.80 | −0.30 | −0.18 |
| 2.90 | 0.20 | −0.22 |
| 3.00 | 0.35 | −0.01 |
| 3.10 | 0.48 | 0.18 |
| 3.20 | 0.72 | 0.22 |
| 3.30 | 0.78 | 0.05 |
| 3.40 | 0.94 | 0.03 |
| 3.50 | 0.80 | 0.12 |
| 3.60 | 0.71 | 0.26 |
| 3.70 | 0.99 | 0.45 |
| 3.80 | 1.46 | 0.52 |
| 3.90 | 1.46 | 0.27 |
| 4.00 | 0.73 | −0.04 |
| 4.10 | 0.10 | −0.07 |
| 4.20 | 0.06 | 0.14 |
| 4.30 | 0.02 | 0.10 |
| 4.40 | −0.32 | −0.20 |
| 4.50 | −0.77 | −0.52 |
| 4.60 | −0.91 | −0.50 |
| 4.70 | −0.82 | −0.20 |
| 4.80 | −0.66 | 0.17 |
| 4.90 | −0.59 | 0.35 |
| 5.00 | −0.60 | 0.30 |
| 5.10 | −0.55 | 0.25 |
| 5.20 | −0.32 | 0.23 |
| 5.30 | −0.01 | 0.13 |
| 5.40 | 0.18 | 0.02 |
| 5.50 | 0.20 | −0.03 |
| 5.60 | 0.16 | −0.03 |
| 5.70 | 0.09 | −0.03 |
| 5.80 | 0.10 | 0.03 |
| 5.90 | 0.11 | 0.08 |
| 6.00 | 0.10 | 0.06 |
| 6.10 | 0.05 | −0.02 |
| 6.20 | −0.11 | −0.21 |
| 6.30 | −0.35 | −0.45 |
| 6.40 | −0.33 | −0.54 |
| 6.50 | −0.03 | −0.43 |
| 6.60 | 0.21 | −0.25 |
| 6.70 | 0.22 | −0.14 |
| 6.80 | 0.11 | −0.10 |
| 6.90 | 0.08 | −0.02 |
| 7.00 | 0.27 | 0.17 |
| 7.10 | 0.57 | 0.39 |
| 7.20 | 0.67 | 0.47 |
| 7.30 | 0.34 | 0.21 |
| 7.40 | −0.13 | −0.15 |
| 7.50 | −0.39 | −0.28 |
| 7.60 | −0.45 | −0.21 |
| 7.70 | −0.34 | −0.02 |
| 7.80 | −0.01 | 0.29 |
| 7.90 | 0.29 | 0.49 |
| 8.00 | 0.29 | 0.43 |

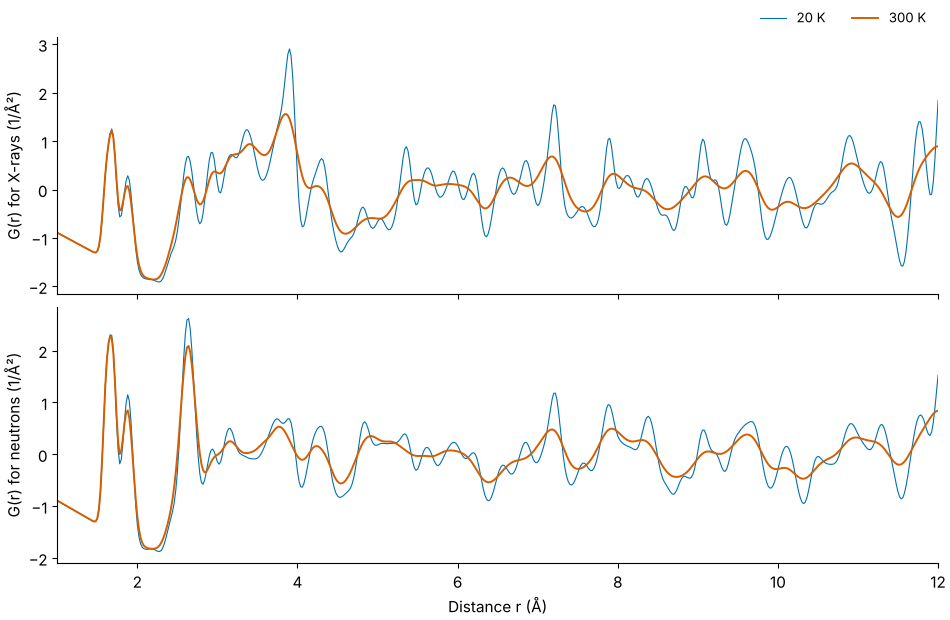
The reduced pair distribution function of S8 at 20 and 300 K, weighted for X-rays and for neutrons. The peaks' widths come from harmonic vibration alone, with no instrument's blur.

#### Kinetic energies and isotopes

An atom's kinetic energy K is half of its share of every mode's energy, and its mean force constant is its mass times its mean square angular frequency. K exceeds the classical 3kT/2 by an amount that, when hot, goes as the force constant over the mass, so among one element's sites the stiffest draws the heavy isotopes most. Modes too soft to count elsewhere are given their classical energy here. For a nominal isotope one unit heavier than the element's mean mass m, whether or not it has one, ln β = (K/kT − 3/2)/(m + 1), to first order in the mass. For the first site below at 300 K that is (59.866/25.852 − 1.5)/(16.00 + 1) = 47.99×10⁻³. Between two phases at equilibrium the difference of their 1000 ln β is the vibrational part of the fractionation, per thousand. In the heaviest elements the nucleus's size matters more.

| Element | Atoms | Nearest neighbour (Å) | K at 20 K (meV) | K at 300 K | K at 600 K | Force constant (N/m) | 1000 ln β at 300 K | At 600 K |
| --- | --- | --- | --- | --- | --- | --- | --- | --- |
| O | 1 | 1.603 | 47.386 | 59.866 | 89.697 | 327 | 47.99 | 13.81 |
| O | 1 | 1.604 | 48.414 | 62.293 | 91.713 | 392 | 53.51 | 16.11 |
| O | 1 | 1.607 | 47.468 | 60.149 | 89.936 | 335 | 48.63 | 14.09 |
| O | 1 | 1.582 | 44.449 | 58.008 | 88.755 | 304 | 43.76 | 12.74 |
| O | 1 | 1.610 | 49.511 | 63.144 | 92.338 | 411 | 55.45 | 16.82 |
| O | 1 | 1.654 | 50.858 | 62.287 | 91.138 | 366 | 53.50 | 15.45 |
| O | 1 | 1.687 | 36.882 | 53.144 | 85.589 | 213 | 32.69 | 9.14 |
| O | 1 | 1.726 | 40.968 | 54.854 | 86.454 | 235 | 36.58 | 10.12 |
| O | 1 | 1.615 | 45.168 | 57.942 | 88.471 | 293 | 43.61 | 12.42 |
| O | 1 | 1.609 | 45.963 | 58.593 | 88.943 | 307 | 45.09 | 12.96 |
| O | 1 | 1.700 | 40.902 | 55.434 | 86.817 | 245 | 37.90 | 10.54 |
| O | 1 | 1.634 | 51.445 | 63.068 | 91.792 | 387 | 55.27 | 16.20 |
| O | 1 | 1.688 | 41.742 | 55.732 | 87.042 | 252 | 38.58 | 10.79 |
| O | 1 | 1.709 | 42.608 | 56.048 | 87.172 | 255 | 39.30 | 10.94 |
| O | 1 | 1.592 | 42.598 | 57.080 | 88.154 | 287 | 41.65 | 12.06 |
| O | 1 | 1.645 | 47.146 | 59.268 | 89.161 | 310 | 46.63 | 13.20 |
| O | 1 | 1.708 | 40.437 | 54.625 | 86.311 | 231 | 36.06 | 9.96 |
| O | 1 | 1.629 | 45.048 | 58.204 | 88.604 | 296 | 44.21 | 12.57 |
| O | 1 | 1.601 | 44.985 | 58.446 | 88.876 | 305 | 44.75 | 12.88 |
| O | 1 | 1.648 | 50.342 | 62.238 | 91.235 | 371 | 53.38 | 15.56 |
| O | 1 | 1.707 | 42.619 | 55.919 | 87.047 | 251 | 39.00 | 10.80 |
| O | 1 | 1.717 | 40.646 | 54.648 | 86.306 | 231 | 36.11 | 9.95 |
| O | 1 | 1.622 | 46.490 | 59.130 | 89.195 | 313 | 46.31 | 13.24 |
| O | 1 | 1.684 | 37.728 | 53.745 | 85.961 | 224 | 34.06 | 9.56 |
| Si | 1 | 1.601 | 54.583 | 65.389 | 93.135 | 743 | 35.39 | 10.36 |
| Si | 1 | 1.582 | 55.603 | 66.098 | 93.650 | 771 | 36.33 | 10.70 |
| Si | 1 | 1.603 | 56.393 | 66.604 | 93.928 | 784 | 37.01 | 10.89 |
| Si | 1 | 1.609 | 55.075 | 65.635 | 93.288 | 750 | 35.72 | 10.46 |
| Si | 1 | 1.592 | 54.300 | 65.113 | 92.961 | 734 | 35.02 | 10.24 |
| Cu | 1 | 1.791 | 16.311 | 42.692 | 79.669 | 219 | 2.35 | 0.63 |
| Cu | 1 | 1.875 | 14.314 | 41.497 | 78.984 | 147 | 1.63 | 0.43 |
| Cu | 1 | 1.862 | 14.958 | 41.868 | 79.190 | 168 | 1.85 | 0.49 |
| Cu | 1 | 1.901 | 12.902 | 41.137 | 78.788 | 126 | 1.41 | 0.37 |
| Cu | 1 | 1.834 | 14.981 | 41.933 | 79.230 | 173 | 1.89 | 0.50 |
| Cu | 1 | 1.872 | 13.722 | 41.396 | 78.929 | 141 | 1.57 | 0.41 |
| Cu | 1 | 1.899 | 13.710 | 41.212 | 78.822 | 129 | 1.46 | 0.38 |
| Cu | 1 | 1.900 | 13.590 | 41.271 | 78.858 | 133 | 1.49 | 0.39 |
| Se | 1 | 1.687 | 23.275 | 46.488 | 81.818 | 555 | 3.73 | 1.03 |
| Se | 1 | 1.688 | 24.630 | 46.719 | 81.938 | 571 | 3.84 | 1.06 |
| Se | 1 | 1.684 | 23.175 | 46.494 | 81.830 | 558 | 3.73 | 1.03 |
| Sr | 1 | 2.381 | 11.999 | 40.324 | 78.345 | 111 | 0.67 | 0.17 |
| Sr | 1 | 2.451 | 13.244 | 40.599 | 78.481 | 129 | 0.79 | 0.20 |
| Sr | 1 | 2.454 | 11.605 | 40.127 | 78.241 | 96 | 0.59 | 0.15 |
| Sr | 1 | 2.564 | 11.223 | 40.057 | 78.205 | 91 | 0.56 | 0.14 |

### Limits

As a test, six supercells were drawn from the harmonic phonons' own distribution of displacements, with zero-point motion. This is the rms force that the harmonic constants miss in them, as a share of the whole, at the first of 100, 300 and 600 K where it passes 40%. The test's supercell is smaller than the phonons', and has harmonic constants of its own. A large share need not shift an element's mean frequency much.

| T (K) | All atoms of S8 | O | Si | Cu | Se | Sr |
| --- | --- | --- | --- | --- | --- | --- |
| 600 | 34% | 36% | 26% | 39% | 38% | 44% |

The motion is harmonic, so the peaks are symmetric. These values have no error bar of their own. With the force constants interpolated between the supercell's own wave vectors, S8 has imaginary modes down to 0.13i THz, which are left out of any sum that meets them. At q = (0, 0, −1/7) in the conventional cell's reciprocal axes, interpolation gives 0.13i THz, and a supercell that holds that wave vector gives 0.24 THz. So that mode is an artefact of the interpolation. For Sr in S8 44% of the rms force isn't harmonic at 600 K, so that element's motion is rough from there. No separate long-range electric term is added to the phonons, so the splitting of longitudinal from transverse optical modes is missing at Γ and rough near it. The Sr–O shell has no clear end, as the next distance after 3.025 Å is 3.220 Å. The list of Sr–Cu contacts stops at a gap after 2.951 Å. The next, at 3.323 Å, is still a close one, so the count doesn't give the coordination number.

## Optical properties of Sr4Cu8Si5Se3O24 in polymorph S8

It is one ordered structure, in space group P1.

#### Set-up

The cell has 44 atoms, and these vectors in Å, which fix the axes x, y and z and all fractional coordinates: a₁ = (7.1894, 0.0054, 0.0089); a₂ = (2.2358, 7.5397, -0.0257); a₃ = (0.7515, 3.8245, 11.2524). The ground state is that of r²SCAN+rVV10 in VASP, at 600 eV on a 3×3×2 mesh, with 310 valence electrons.

```
       N       E                     dE             d eps       ncg     rms          rms(c)
DAV:   1    -0.473779545476E+03   -0.47378E+03   -0.13099E+01  5184   0.252E+01    0.214E+01
DAV:   2    -0.473287844208E+03    0.49170E+00   -0.96021E+00  4592   0.355E+01    0.134E+01
DAV:   3    -0.473091133098E+03    0.19671E+00   -0.29536E+00  4448   0.180E+01    0.820E+00
DAV:   4    -0.473098506514E+03   -0.73734E-02   -0.13350E+00  5024   0.143E+01    0.383E+00
DAV:   5    -0.473022926965E+03    0.75580E-01   -0.41745E-01  4880   0.702E+00    0.613E-01
DAV:   6    -0.473035257783E+03   -0.12331E-01   -0.15171E-01  6264   0.178E+00    0.103E+00
DAV:   7    -0.473036781445E+03   -0.15237E-02   -0.25376E-02  5272   0.863E-01    0.746E-01
DAV:   8    -0.473037213448E+03   -0.43200E-03   -0.70526E-03  6432   0.457E-01    0.508E-01
DAV:   9    -0.473037023492E+03    0.18996E-03   -0.23950E-03  6376   0.442E-01    0.310E-01
DAV:  10    -0.473036964532E+03    0.58960E-04   -0.14635E-03  5744   0.297E-01    0.185E-01
DAV:  11    -0.473036970890E+03   -0.63583E-05   -0.40537E-04  5464   0.952E-02    0.141E-01
DAV:  12    -0.473036957250E+03    0.13640E-04   -0.44222E-05  3440   0.534E-02    0.105E-01
DAV:  13    -0.473036944188E+03    0.13062E-04   -0.44303E-05  3504   0.546E-02
   1 F= -.47303694E+03 E0= -.47303694E+03  d E =-.143386E-35
```

Its density was then held while many empty bands were found on other meshes. ε₂ is the sum of the squared dipoles of all the vertical transitions at each energy, integrated by tetrahedra, and ε₁ follows from it by the Kramers–Kronig relation. This treats electrons and holes as independent, so it has no excitons, no local fields and no transitions that need a phonon. These are the optical run's main settings.

```
ENCUT = 600
NBANDS = 334
ISMEAR = -5
SIGMA = 0.03
METAGGA = R2SCAN
LUSE_VDW = True
BPARAM = 11.95
CPARAM = 0.0093
ICHARG = 11
LOPTICS = True
OMEGAMAX = 120
NEDOS = 12001
CSHIFT = 1e-06
```

#### Convergence

On the 3×3×1 mesh VASP's real part begins with the static tensor:

```
  frequency dependent      REAL DIELECTRIC FUNCTION (independent particle, no local field effects) density-density
     E(ev)        X           Y           Z          XY          YZ          ZX
    0.000000    3.770962    4.077446    3.963603    0.017328    0.076884    0.009839
```

On the 4×4×2 mesh VASP's real part begins with the static tensor:

```
  frequency dependent      REAL DIELECTRIC FUNCTION (independent particle, no local field effects) density-density
     E(ev)        X           Y           Z          XY          YZ          ZX
    0.000000    3.706594    3.997157    3.883928    0.022165    0.069252    0.007753
```

| Mesh | Distinct points | Bands | Complete to (eV) | Least direct gap (eV) | ε₁(0) along x | Along y | Along z | Mean |
| --- | --- | --- | --- | --- | --- | --- | --- | --- |
| 3×3×1 | 5 | 336 | 22.27 | 2.116 | 3.771 | 4.077 | 3.964 | 3.937 |
| 4×4×2 | 20 | 336 | 22.07 | 2.043 | 3.707 | 3.997 | 3.884 | 3.863 |

A run is complete up to its top band's lowest level, measured from the valence top. VASP rounds the number of bands up to suit its processors, so two meshes can have unlike numbers. The finer mesh is the one used from here on. As a check, the static limit was also summed directly from the dipoles at the mesh's points, as ε = 1 + (8π e²/V) Σ w r²/ΔE, where r² is the squared dipole as a mean over x, y and z, with e² = 14.400 eV Å, V = 610.54 Å³ and w each point's weight with its spins. That gives 3.862, against 3.863 from VASP. Up to 20 eV, where both runs are complete, this sum is 3.652 on the coarser mesh and 3.650 on the finer. The table shows how this sum and the oscillator strengths build up with the transitions' energy.

| Up to (eV) | ε₁(0) so far | Electrons' worth of strength |
| --- | --- | --- |
| 3 | 1.179 | 0.56 |
| 4 | 1.496 | 2.31 |
| 5 | 1.769 | 4.71 |
| 6 | 2.009 | 7.96 |
| 7 | 2.266 | 12.75 |
| 8 | 2.467 | 17.74 |
| 9 | 2.638 | 23.19 |
| 10 | 2.809 | 30.02 |
| 12 | 3.124 | 46.75 |
| 14 | 3.325 | 61.66 |
| 16 | 3.463 | 75.34 |
| 18 | 3.569 | 88.88 |
| 20 | 3.650 | 101.73 |
| 22 | 3.714 | 114.19 |
| 24 | 3.782 | 130.07 |
| 26 | 3.830 | 143.32 |
| 28 | 3.847 | 148.70 |
| 30 | 3.853 | 151.05 |
| all | 3.862 | 155.38 |

A complete set of bands would give about the cell's 310 electrons, so 155 are missing, all in transitions above 22.07 eV. One electron's strength at the energy ΔE adds (4π e² ħ²/mV)/ΔE² = 2.26 eV²/ΔE² to the static permittivity. So the permittivity here is too low, by at most 155 × 2.26/22.07² = 0.72, and by less as far as those transitions lie higher.

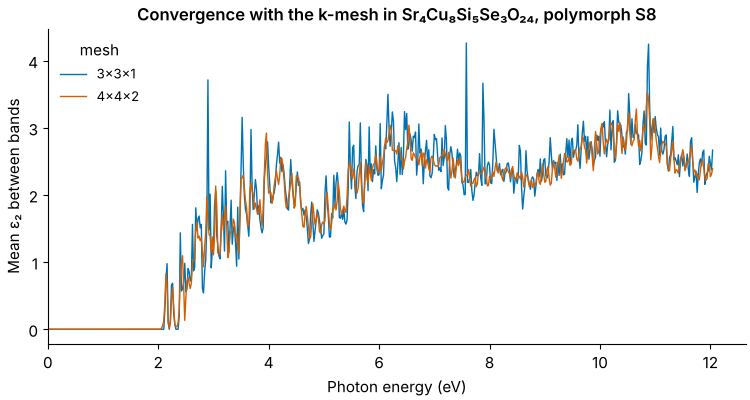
The mean ε₂ of transitions between bands on each k-mesh, as calculated, with no shift and no further smoothing.

#### The gap

The band edges were sought on the finer mesh and in a further run at the held density, at Γ and at the band edges' own points. These are VASP's levels in eV round the gap, where the edges and the least direct gap lie.

```
 k-point    18 :       0.0000    0.5000    0.5000
  band No.  band energies     occupation
    154       4.0484      2.00000
    155       4.3342      2.00000
    156       6.4584      0.00000
    157       6.7143      0.00000
 k-point     1 :       0.0000    0.0000    0.5000
  band No.  band energies     occupation
    154       4.0381      2.00000
    155       4.2993      2.00000
    156       6.3424      0.00000
    157       6.5593      0.00000
```

So r²SCAN+rVV10 has the valence top at (0, 0.5, 0.5) and the conduction bottom at (0, 0, 0.5), and its gap is 6.3424 − 4.3342 = 2.008 eV. The least direct gap is 2.043 eV, at (0, 0, 0.5).

A semilocal functional tends to make gaps too narrow, so the levels were calculated again in the hybrid HSE06. A gap needs fewer k-points than a spectrum does. It was run at 500 eV on a 3×2×2 mesh, with the band edges' own points added at no weight where the mesh lacks them. r²SCAN was run first with the same settings and no rVV10, to give the starting orbitals and a gap to compare with.

```
 k-point     7 :       0.0000    0.5000    0.5000
  band No.  band energies     occupation
    154       4.0807      2.00000
    155       4.3692      2.00000
    156       6.5046      0.00000
    157       6.7552      0.00000
 k-point     5 :       0.0000    0.0000    0.5000
  band No.  band energies     occupation
    154       4.0706      2.00000
    155       4.3345      2.00000
    156       6.3938      0.00000
    157       6.6102      0.00000
```

Its gap is 6.3938 − 4.3692 = 2.025 eV, and its least direct gap among these few points 2.059 eV. The hybrid then took these settings and cycles.

```
ENCUT = 500
NBANDS = 176
GGA = PE
LHFCALC = True
HFSCREEN = 0.20787
PRECFOCK = Fast
```

```
       N       E                     dE             d eps       ncg     rms          rms(c)
DAV:   1    -0.352872041971E+03   -0.35287E+03   -0.53211E+00  4928   0.154E+01    0.840E+00
DAV:   2    -0.352864338416E+03    0.77036E-02   -0.14535E+00  3776   0.106E+01    0.791E+00
DAV:   3    -0.352855295025E+03    0.90434E-02   -0.32375E-01  5568   0.314E+00    0.830E+00
DAV:   4    -0.352853436716E+03    0.18583E-02   -0.39485E-02  4464   0.933E-01    0.673E+00
DAV:   5    -0.352847747345E+03    0.56894E-02   -0.11017E-02  3792   0.755E-01    0.514E+00
DAV:   6    -0.352845427373E+03    0.23200E-02   -0.37284E-03  3088   0.320E-01    0.393E+00
DAV:   7    -0.352844134428E+03    0.12929E-02   -0.11873E-03  2272   0.179E-01    0.300E+00
DAV:   8    -0.352843454560E+03    0.67987E-03   -0.94025E-04  2016   0.146E-01    0.228E+00
DAV:   9    -0.352843115595E+03    0.33896E-03   -0.67136E-04  2016   0.132E-01
   1 F= -.35284312E+03 E0= -.35284312E+03  d E =-.238861E-34
```

These are its levels at every point that was run.

```
 k-point     1 :       0.0000    0.0000    0.0000
  band No.  band energies     occupation
    154       3.1411      2.00000
    155       3.3972      2.00000
    156       6.7568      0.00000
    157       6.9601      0.00000
 k-point     2 :       0.3333    0.0000    0.0000
  band No.  band energies     occupation
    154       3.1459      2.00000
    155       3.3945      2.00000
    156       6.8356      0.00000
    157       6.9424      0.00000
 k-point     3 :       0.0000    0.5000    0.0000
  band No.  band energies     occupation
    154       3.1601      2.00000
    155       3.4170      2.00000
    156       6.8349      0.00000
    157       7.0688      0.00000
 k-point     4 :       0.3333    0.5000    0.0000
  band No.  band energies     occupation
    154       3.1682      2.00000
    155       3.4074      2.00000
    156       6.8580      0.00000
    157       6.9176      0.00000
 k-point     5 :       0.0000    0.0000    0.5000
  band No.  band energies     occupation
    154       3.1534      2.00000
    155       3.4068      2.00000
    156       6.7102      0.00000
    157       6.9510      0.00000
 k-point     6 :       0.3333    0.0000    0.5000
  band No.  band energies     occupation
    154       3.1650      2.00000
    155       3.3980      2.00000
    156       6.8176      0.00000
    157       6.9714      0.00000
 k-point     7 :       0.0000    0.5000    0.5000
  band No.  band energies     occupation
    154       3.1675      2.00000
    155       3.4268      2.00000
    156       6.8749      0.00000
    157       7.1174      0.00000
 k-point     8 :       0.3333    0.5000    0.5000
  band No.  band energies     occupation
    154       3.1727      2.00000
    155       3.4149      2.00000
    156       6.8737      0.00000
    157       6.9392      0.00000
 k-point     9 :       0.0000    0.3333    0.5000
  band No.  band energies     occupation
    154       3.1644      2.00000
    155       3.4214      2.00000
    156       6.8718      0.00000
    157       7.0200      0.00000
```

The valence top lies at (0, 0.5, 0.5) and the conduction bottom at (0, 0, 0.5), so the gap is 6.7102 − 3.4268 = 3.283 eV. Among these points the least direct gap is 3.303 eV, at (0, 0, 0.5). At the same settings the hybrid thus changes the gap by +1.259 eV. Those settings, with no rVV10, a lower cutoff and fewer points, take the gap from r²SCAN+rVV10's 2.008 to 2.025 eV, which no error bar here covers. Against the gap of the spectrum's own bands, HSE06's lies 3.2834 − 2.0082 = 1.2752 eV higher. Moving all their empty levels up by that puts their least direct gap at 2.043 + 1.275 = 3.32 eV.

For an error bar both were run again on a 2×2×1 mesh. First r²SCAN, then HSE06:

```
 k-point     5 :       0.0000    0.3333    0.5000
  band No.  band energies     occupation
    154       4.0795      2.00000
    155       4.3558      2.00000
    156       6.5057      0.00000
    157       6.6779      0.00000
 k-point     6 :       0.0000    0.0000    0.5000
  band No.  band energies     occupation
    154       4.0713      2.00000
    155       4.3302      2.00000
    156       6.3932      0.00000
    157       6.6101      0.00000
```

```
 k-point     5 :       0.0000    0.3333    0.5000
  band No.  band energies     occupation
    154       3.1647      2.00000
    155       3.4207      2.00000
    156       6.8712      0.00000
    157       7.0193      0.00000
 k-point     6 :       0.0000    0.0000    0.5000
  band No.  band energies     occupation
    154       3.1539      2.00000
    155       3.4063      2.00000
    156       6.7092      0.00000
    157       6.9504      0.00000
```

Here the gaps are 6.3932 − 4.3558 = 2.037 eV and 6.7092 − 3.4207 = 3.288 eV, so the hybrid's change is +1.251 eV. HSE06's gaps on the two meshes differ by |3.2834 − 3.2885| = 0.0051 eV.

Heavy atoms' orbitals make up part of the band edges, so r²SCAN was also run with spinors and spin–orbit coupling, self-consistently on a 2×2×1 mesh with the band edges' own points added. Without the coupling it gave edges that are already printed above. These are the edges with it, where each level holds one electron.

```
 k-point     5 :       0.0000    0.3333    0.5000
  band No.  band energies     occupation
    307       4.0878      1.00000
    308       4.0956      1.00000
    309       4.3691      1.00000
    310       4.3777      1.00000
    311       6.4939      0.00000
    312       6.5080      0.00000
    313       6.6673      0.00000
    314       6.6814      0.00000
 k-point     6 :       0.0000    0.0000    0.5000
  band No.  band energies     occupation
    307       4.0833      1.00000
    308       4.0833      1.00000
    309       4.3493      1.00000
    310       4.3493      1.00000
    311       6.3912      0.00000
    312       6.3912      0.00000
    313       6.6043      0.00000
    314       6.6043      0.00000
```

The gap goes from 6.3932 − 4.3558 = 2.037 eV to 6.3912 − 4.3777 = 2.014 eV, a change of -0.024 eV. Added to HSE06's gap, that gives 3.26 eV. The spectrum below leaves the coupling out.

#### Which transitions are allowed

A transition's oscillator strength along an axis is f = ΔE |r|² / (ħ²/2m), with r the dipole between its two states, read from VASP's file WAVEDER. It is added up over degenerate levels, for one spin. ħ²/2m is 3.810 eV Å². Here and below, physical constants are CODATA's. V1 is the highest filled band and C1 the lowest empty one. Here a transition counts as allowed if f reaches 0.05 along some axis, as forbidden if it stays under 0.001, and as weak in between. These are the lowest at the points of the further run, among those from at most the 11 highest filled bands to at most the 7 lowest empty ones, with r²SCAN+rVV10's own energies.

At (0, 0, 0.5):

| ΔE (eV) | From | To | r² along x, y, z (Å²) | f along x | f along y | f along z | Kind |
| --- | --- | --- | --- | --- | --- | --- | --- |
| 2.043 | V1 (Cu d 78% and O p 13%) | C1 (O p 27%, Cu d 24% and Se p 18%) | 0.0045, 0.0059, 0.1679 | 0.0024 | 0.0032 | 0.0901 | allowed |
| 2.260 | V1 (Cu d 78% and O p 13%) | C2 (O p 26%, Se p 21% and Cu d 16%) | 0.0018, 0.0251, 0.0109 | 0.0011 | 0.0149 | 0.0065 | weak |
| 2.304 | V2 (Cu d 81% and O p 11%) | C1 (O p 27%, Cu d 24% and Se p 18%) | 0.0007, 0.0006, 0.0165 | 0.0004 | 0.0004 | 0.0100 | weak |
| 2.324 | V1 (Cu d 78% and O p 13%) | C3 (O p 27%, Se p 24% and Cu d 11%) | 0.0086, 0.0010, 0.0257 | 0.0053 | 0.0006 | 0.0157 | weak |
| 2.442 | V3 (Cu d 82% and O p 12%) | C1 (O p 27%, Cu d 24% and Se p 18%) | 0.0004, 0.0464, 0.0139 | 0.0003 | 0.0297 | 0.0089 | weak |
| 2.516 | V4 (Cu d 82% and O p 11%) | C1 (O p 27%, Cu d 24% and Se p 18%) | 0.0014, 0.0001, 0.0046 | 0.0009 | 0.0001 | 0.0030 | weak |
| 2.521 | V2 (Cu d 81% and O p 11%) | C2 (O p 26%, Se p 21% and Cu d 16%) | 0.0488, 0.0376, 0.0875 | 0.0323 | 0.0249 | 0.0579 | allowed |
| 2.585 | V2 (Cu d 81% and O p 11%) | C3 (O p 27%, Se p 24% and Cu d 11%) | 0.0006, 0.0036, 0.0052 | 0.0004 | 0.0024 | 0.0035 | weak |
| 2.589 | V5 (Cu d 87%) | C1 (O p 27%, Cu d 24% and Se p 18%) | 0.0027, 0.0118, 0.0146 | 0.0018 | 0.0080 | 0.0099 | weak |
| 2.626 | V1 (Cu d 78% and O p 13%) | C4 (O p 31%, Se p 20% and Cu d 12%) | 0.0003, 0.0022, 0.0091 | 0.0002 | 0.0015 | 0.0063 | weak |
| 2.659 | V3 (Cu d 82% and O p 12%) | C2 (O p 26%, Se p 21% and Cu d 16%) | 0.0001, 0.0006, 0.0000 | 0.0001 | 0.0004 | 0.0000 | forbidden |
| 2.659 | V6 (Cu d 83% and O p 11%) | C1 (O p 27%, Cu d 24% and Se p 18%) | 0.0143, 0.0765, 0.0487 | 0.0100 | 0.0534 | 0.0340 | allowed |

At (0, 0.333, 0.5):

| ΔE (eV) | From | To | r² along x, y, z (Å²) | f along x | f along y | f along z | Kind |
| --- | --- | --- | --- | --- | --- | --- | --- |
| 2.134 | V1 (Cu d 78% and O p 13%) | C1 (O p 28%, Se p 22% and Cu d 19%) | 0.0050, 0.0196, 0.0555 | 0.0028 | 0.0110 | 0.0311 | weak |
| 2.310 | V1 (Cu d 78% and O p 13%) | C2 (O p 30%, Cu d 24% and Se p 19%) | 0.0023, 0.0481, 0.0166 | 0.0014 | 0.0292 | 0.0101 | weak |
| 2.413 | V2 (Cu d 80% and O p 13%) | C1 (O p 28%, Se p 22% and Cu d 19%) | 0.0114, 0.0382, 0.0141 | 0.0072 | 0.0242 | 0.0089 | weak |
| 2.447 | V1 (Cu d 78% and O p 13%) | C3 (O p 27%, Se p 23% and Cu d 15%) | 0.0070, 0.0082, 0.0206 | 0.0045 | 0.0053 | 0.0133 | weak |
| 2.570 | V3 (Cu d 83% and O p 11%) | C1 (O p 28%, Se p 22% and Cu d 19%) | 0.0023, 0.0057, 0.0014 | 0.0016 | 0.0038 | 0.0010 | weak |
| 2.589 | V2 (Cu d 80% and O p 13%) | C2 (O p 30%, Cu d 24% and Se p 19%) | 0.0021, 0.0058, 0.0297 | 0.0015 | 0.0039 | 0.0202 | weak |
| 2.612 | V1 (Cu d 78% and O p 13%) | C4 (O p 30%, Se p 24% and Cu d 12%) | 0.0236, 0.0053, 0.0122 | 0.0162 | 0.0036 | 0.0083 | weak |
| 2.626 | V4 (Cu d 82% and O p 11%) | C1 (O p 28%, Se p 22% and Cu d 19%) | 0.0013, 0.0154, 0.0079 | 0.0009 | 0.0106 | 0.0055 | weak |
| 2.685 | V5 (Cu d 84% and O p 11%) | C1 (O p 28%, Se p 22% and Cu d 19%) | 0.0124, 0.0087, 0.0025 | 0.0087 | 0.0061 | 0.0018 | weak |
| 2.717 | V1 (Cu d 78% and O p 13%) | C5 (O p 30% and Se p 25%) | 0.0112, 0.0701, 0.0188 | 0.0080 | 0.0500 | 0.0134 | weak |
| 2.726 | V2 (Cu d 80% and O p 13%) | C3 (O p 27%, Se p 23% and Cu d 15%) | 0.0148, 0.0164, 0.0039 | 0.0106 | 0.0118 | 0.0028 | weak |
| 2.747 | V3 (Cu d 83% and O p 11%) | C2 (O p 30%, Cu d 24% and Se p 19%) | 0.0194, 0.0094, 0.0414 | 0.0140 | 0.0068 | 0.0299 | weak |

At Γ:

| ΔE (eV) | From | To | r² along x, y, z (Å²) | f along x | f along y | f along z | Kind |
| --- | --- | --- | --- | --- | --- | --- | --- |
| 2.117 | V1 (Cu d 79% and O p 12%) | C1 (O p 28%, Cu d 22% and Se p 19%) | 0.0003, 0.0184, 0.0562 | 0.0002 | 0.0102 | 0.0312 | weak |
| 2.246 | V1 (Cu d 79% and O p 12%) | C2 (O p 22%, Cu d 22%, Se p 16% and O s 13%) | 0.0112, 0.0003, 0.0289 | 0.0066 | 0.0002 | 0.0171 | weak |
| 2.365 | V1 (Cu d 79% and O p 12%) | C3 (O p 28%, Se p 26% and Cu d 12%) | 0.0002, 0.0100, 0.0025 | 0.0001 | 0.0062 | 0.0016 | weak |
| 2.378 | V2 (Cu d 81% and O p 11%) | C1 (O p 28%, Cu d 22% and Se p 19%) | 0.0082, 0.0053, 0.0431 | 0.0051 | 0.0033 | 0.0269 | weak |
| 2.491 | V1 (Cu d 79% and O p 12%) | C4 (O p 29%, Se p 23% and Cu d 15%) | 0.0015, 0.0046, 0.0376 | 0.0010 | 0.0030 | 0.0246 | weak |
| 2.493 | V3 (Cu d 82% and O p 12%) | C1 (O p 28%, Cu d 22% and Se p 19%) | 0.0011, 0.0278, 0.0003 | 0.0007 | 0.0182 | 0.0002 | weak |
| 2.507 | V2 (Cu d 81% and O p 11%) | C2 (O p 22%, Cu d 22%, Se p 16% and O s 13%) | 0.0121, 0.0165, 0.0000 | 0.0080 | 0.0109 | 0.0000 | weak |
| 2.575 | V4 (Cu d 81% and O p 12%) | C1 (O p 28%, Cu d 22% and Se p 19%) | 0.0020, 0.0234, 0.0592 | 0.0014 | 0.0158 | 0.0400 | weak |
| 2.623 | V3 (Cu d 82% and O p 12%) | C2 (O p 22%, Cu d 22%, Se p 16% and O s 13%) | 0.0164, 0.0177, 0.0414 | 0.0113 | 0.0122 | 0.0285 | weak |
| 2.626 | V2 (Cu d 81% and O p 11%) | C3 (O p 28%, Se p 26% and Cu d 12%) | 0.0144, 0.0086, 0.0475 | 0.0099 | 0.0059 | 0.0327 | weak |
| 2.650 | V5 (Cu d 87% and O p 10%) | C1 (O p 28%, Cu d 22% and Se p 19%) | 0.0012, 0.0007, 0.0186 | 0.0008 | 0.0005 | 0.0129 | weak |
| 2.705 | V4 (Cu d 81% and O p 12%) | C2 (O p 22%, Cu d 22%, Se p 16% and O s 13%) | 0.0004, 0.0101, 0.0114 | 0.0003 | 0.0071 | 0.0081 | weak |

The lowest transition, at (0, 0, 0.5), goes from Cu d 78% and O p 13% to O p 27%, Cu d 24% and Se p 18%. It is allowed, with f = 0.090 along z.

#### The spectrum

These are rows of VASP's imaginary part, every 0.1 eV and then every 0.5, on the 4×4×2 mesh, from just under the gap, before any shift.

```
  frequency dependent IMAGINARY DIELECTRIC FUNCTION (independent particle, no local field effects) density-density
     E(ev)      X         Y         Z        XY        YZ        ZX
    1.800000    0.000000    0.000000    0.000000    0.000000    0.000000    0.000000
    1.900000    0.000000    0.000000    0.000000    0.000000    0.000000    0.000000
    2.000000    0.000000    0.000000    0.000000    0.000000    0.000000    0.000000
    2.100000    0.007555    0.056428    0.295524    0.007371    0.079765    0.033956
    2.200000    0.014130    0.005672    0.038441   -0.002340    0.009866   -0.000567
    2.300000    0.028055    0.095338    0.036020   -0.006102    0.022578   -0.009791
    2.400000    0.401861    0.754080    1.112729    0.351457   -0.375156   -0.192392
    2.500000    0.241980    0.370054    0.750195    0.192130   -0.235757   -0.236154
    2.600000    0.426307    0.427465    1.151635    0.088665    0.239703    0.261526
    2.700000    1.175016    1.366321    2.282834    0.439984    0.021163    0.190496
    2.800000    1.079058    1.535990    0.895622    0.425908    0.225554   -0.046241
    2.900000    0.799663    2.238860    1.505635    0.465370    0.523184    0.012985
    3.000000    0.810442    1.557341    0.959966    0.072802   -0.127320   -0.024537
    3.100000    0.641071    1.488700    1.221165   -0.169277    0.159679   -0.035560
    3.200000    1.176163    2.247745    1.476001    0.090607    0.270542   -0.243864
    3.300000    1.532074    2.043725    0.789806   -0.278886    0.080290   -0.069735
    3.400000    1.121327    1.783557    1.076294    0.128847    0.077416   -0.053750
    3.500000    2.423849    2.962343    1.468492    0.423279    0.343527    0.413094
    3.600000    1.651277    1.682961    2.136593   -0.086970   -0.025909   -0.095299
    3.700000    1.817451    2.182909    1.911893   -0.046477   -0.064625    0.096943
    3.800000    1.283067    2.469282    1.476813    0.260049   -0.018066    0.066960
    3.900000    1.985606    1.675583    1.451620    0.191489    0.123209   -0.066249
    4.000000    1.478187    2.407734    2.082422    0.129066   -0.022058   -0.101914
    4.100000    1.735195    2.441103    2.220443    0.365784   -0.049971   -0.109042
    4.200000    1.405346    3.279779    2.106351    0.522294    0.686071    0.199898
    4.300000    1.856074    2.404832    1.597761    0.165528    0.131140    0.146778
    4.400000    2.140848    2.228734    2.190835    0.176296    0.192817   -0.045541
    4.500000    3.060373    1.940262    1.992329   -0.225567    0.378719   -0.007095
    4.600000    1.919794    1.633996    1.603810   -0.130172    0.163087   -0.218837
    4.700000    1.878761    1.726964    1.522105    0.202386    0.284598    0.007294
    4.800000    2.125598    1.686474    1.980063   -0.044133   -0.094828    0.095100
    4.900000    1.779041    1.313167    1.899861    0.006144    0.029497   -0.343513
    5.000000    1.374045    1.493290    1.796535    0.072695   -0.249729   -0.179589
    5.100000    1.481447    1.598342    1.735429    0.109066   -0.132772   -0.145873
    5.200000    1.932183    1.856944    1.901481    0.113303    0.003515   -0.455728
    5.300000    1.835185    1.817413    1.731770   -0.129884    0.065397   -0.272668
    5.400000    1.721696    1.797710    1.658168    0.083509    0.112304   -0.026085
    5.500000    1.969058    2.445595    2.165847    0.115352    0.035157    0.098931
    5.600000    1.905072    2.269302    1.843494    0.046362    0.173131   -0.318234
    5.700000    2.012851    1.922920    1.710367   -0.093920    0.235652    0.063863
    5.800000    2.040598    2.202588    2.024174   -0.181553    0.210351   -0.303454
    5.900000    2.402959    2.647210    2.326255   -0.333405    0.197439   -0.327363
    6.000000    2.307515    2.363352    2.320096   -0.072294    0.296732   -0.349694
    6.100000    2.844367    2.509851    2.881906   -0.120399   -0.126709   -0.401690
    6.200000    3.326785    2.828137    2.894231   -0.488648   -0.085292    0.178566
    6.300000    2.728575    2.478895    2.946957   -0.325799   -0.220559    0.099386
    6.400000    2.365435    2.451753    2.700501   -0.113922   -0.269792    0.137097
    6.500000    2.509500    2.382623    3.193389   -0.382000   -0.226245    0.015341
    6.600000    2.216186    2.361062    2.840345   -0.244330   -0.065656   -0.132930
    6.700000    2.158952    2.173202    3.280268   -0.211527   -0.073012   -0.169089
    6.800000    2.318157    2.555307    2.930489    0.024328   -0.049733    0.092013
    6.900000    2.289310    2.325338    2.540017   -0.231662    0.097340    0.248066
    7.000000    2.435209    2.316111    2.649012   -0.061201   -0.097816    0.030068
    7.100000    2.645869    2.324648    2.580625   -0.120650   -0.023129    0.068092
    7.200000    2.562046    2.585030    2.639431   -0.198363   -0.127979    0.005822
    7.300000    2.233212    2.326449    2.145309   -0.180139    0.018874    0.120434
    7.400000    2.307159    2.615490    2.370958   -0.265750   -0.134683   -0.012484
    7.500000    2.148211    2.514132    2.053892   -0.119266   -0.128227   -0.020361
    7.600000    2.058499    2.246437    2.488184    0.000821   -0.223429   -0.111371
    7.700000    1.784636    2.224729    2.501651   -0.015160   -0.228462    0.039501
    7.800000    2.048313    2.354235    2.694578   -0.064677   -0.219710    0.110040
    7.900000    2.058859    2.291599    2.886413   -0.000011   -0.182765    0.127917
    8.000000    2.026009    2.306032    2.587468   -0.023692   -0.170368   -0.004969
    8.100000    2.138941    2.543781    2.533289   -0.137424   -0.022538    0.257379
    8.200000    2.048918    2.516812    2.600070   -0.143185   -0.211840    0.190399
    8.300000    2.305344    2.425682    2.475641   -0.257118   -0.056713    0.313095
    8.400000    2.483273    2.132441    2.558522   -0.307711   -0.114198    0.322424
    8.500000    2.295970    2.411994    2.346794   -0.292671   -0.003408    0.149532
    8.600000    2.179951    2.298030    2.361179   -0.099144    0.088946    0.114775
    8.700000    1.990960    2.296314    2.372826   -0.108247   -0.132338    0.122591
    8.800000    1.906682    2.212511    2.397489   -0.040855   -0.110709    0.046128
    8.900000    2.100568    2.182699    2.319742   -0.172904    0.074941    0.004250
    9.000000    2.074882    2.415203    2.118050   -0.202332    0.023492   -0.051994
    9.100000    1.920656    2.165551    2.358607   -0.064705   -0.063252    0.007608
    9.200000    1.979903    2.478185    2.313944   -0.132974    0.039801   -0.012811
    9.300000    2.061375    2.434530    2.193094   -0.030178    0.080525    0.070643
    9.400000    2.347714    2.635651    2.485479   -0.082996    0.006837   -0.032484
    9.500000    2.359679    2.608971    3.047340   -0.180407    0.018987    0.022658
    9.600000    2.342447    2.614736    2.533468   -0.102938    0.076117    0.030857
    9.700000    3.088582    2.949851    2.651536   -0.018825    0.113477   -0.113605
    9.800000    2.823670    2.664088    2.567554   -0.016838   -0.008789    0.130903
    9.900000    2.753104    2.763234    2.637364   -0.177126    0.120736   -0.021384
   10.000000    2.822663    3.029872    2.777564   -0.303963   -0.089553    0.015736
   10.100000    2.760140    2.904665    2.669032   -0.037672   -0.108179   -0.121001
   10.200000    3.006416    3.507251    2.633719    0.274811   -0.199561   -0.035014
   10.300000    2.818840    2.655812    2.544816   -0.187473    0.081984   -0.069688
   10.400000    2.660963    2.518292    2.538731   -0.009141   -0.051771    0.172259
   10.500000    3.126628    2.917733    3.050711    0.251464   -0.131539   -0.051594
   10.600000    2.971322    2.762997    2.721567    0.012723   -0.039553    0.000510
   10.700000    2.891366    2.635438    2.486903    0.233849   -0.001382   -0.061583
   10.800000    3.152581    3.008581    2.804360    0.083331   -0.201564    0.174195
   10.900000    2.821476    2.565884    4.301531   -0.069999   -0.210454   -0.062668
   11.000000    2.922952    2.706620    3.384570   -0.061414   -0.148479   -0.070667
   11.100000    2.714774    2.505677    2.747094    0.028421   -0.163043    0.174920
   11.200000    2.812728    2.609056    2.859065    0.002962   -0.158474    0.225400
   11.300000    2.614145    2.608163    2.725592    0.103166   -0.217646    0.149624
   11.400000    2.342880    2.261111    2.453000    0.039420   -0.053750    0.076795
   11.500000    2.422414    2.652590    2.937931   -0.047140   -0.353774    0.197344
   11.600000    2.539317    2.619867    2.319508   -0.135537   -0.036227    0.095237
   11.700000    2.366571    2.388573    2.183407    0.120849    0.030384    0.198847
   11.800000    2.346445    2.101038    2.216945   -0.139224    0.109149    0.026730
   11.900000    2.167076    2.258594    2.279712   -0.007140    0.121904    0.007158
   12.000000    2.262377    2.365539    2.128587   -0.260085    0.266476    0.048998
   12.500000    2.367388    2.322946    2.281186   -0.180804    0.127724    0.013415
   13.000000    2.074166    1.979725    2.088193   -0.065050    0.021983    0.084193
   13.500000    1.856552    1.842495    2.125560   -0.086812   -0.028792    0.099593
   14.000000    1.785587    1.747110    1.706238    0.070409   -0.038238    0.070166
   14.500000    1.676855    1.644557    1.479240    0.014890   -0.012694    0.034783
   15.000000    1.582061    1.593046    1.472477    0.054001   -0.127081   -0.017554
   15.500000    1.557927    1.731380    1.493133   -0.016580    0.007280    0.025732
   16.000000    1.630811    1.630893    1.474678    0.032643    0.027704   -0.106789
   16.500000    1.547761    1.571962    1.479484    0.040356    0.094160    0.038088
   17.000000    1.425495    1.451699    1.279199   -0.024370    0.047620   -0.003587
   17.500000    1.357537    1.305197    1.378004   -0.021248    0.027948   -0.032468
   18.000000    1.272050    1.303894    1.331888    0.013308    0.079073   -0.035973
   18.500000    1.210480    1.221221    1.251492   -0.010935   -0.015468   -0.019538
   19.000000    1.233566    1.147173    1.171638    0.053439    0.003031   -0.042876
   19.500000    1.155075    1.111933    1.221349    0.067101   -0.005278    0.005019
   20.000000    1.119385    1.065378    1.058625    0.059437   -0.055388    0.026778
   20.500000    1.103007    1.132822    1.081851    0.020648   -0.111303   -0.006109
   21.000000    1.084898    1.085943    1.221287    0.021369   -0.069878   -0.087305
   21.500000    0.971428    0.923464    0.989607    0.025379   -0.025221    0.017604
   22.000000    1.110435    1.124288    1.096104    0.006007   -0.026916    0.045124
```

Every transition under 30 eV was moved up by the 1.275 eV that brings the gap to HSE06's, with its dipole kept, and ε₁ was found again. That takes the mean static permittivity from 3.86 to 3.41, with principal values from 3.30 to 3.53.

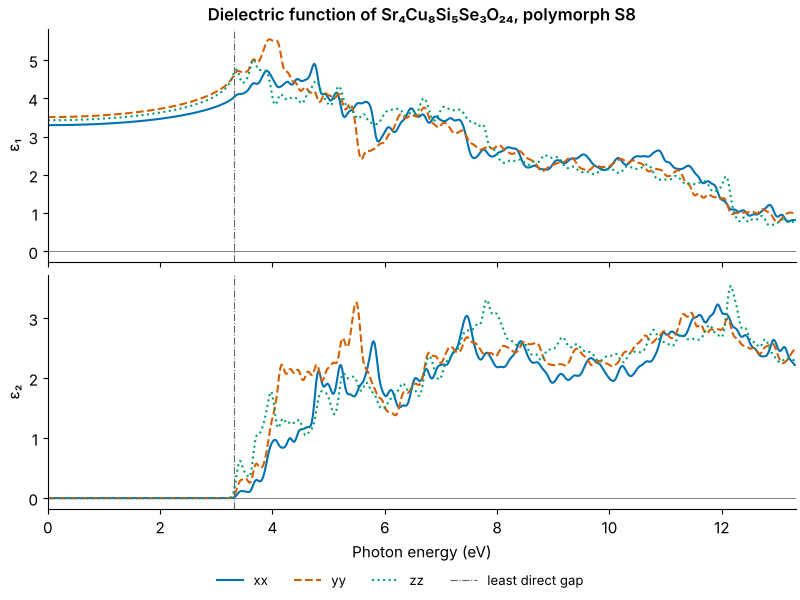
The real (top) and imaginary (bottom) diagonal parts of the dielectric tensor from independent transitions in r²SCAN+rVV10, moved up by 1.28 eV to HSE06's gap, smoothed by 0.05 eV.

The table gives the tensor that results, in the axes above, each value as a mean over 0.02 eV. The complex index is n + ik = √ε, the absorption coefficient is α = 4πk/λ, and the reflectance face on is |(√ε − 1)/(√ε + 1)|². In the table n, k and α are those of the mean of the tensor's diagonal, and R is the mean over its three principal polarisations.

| Energy (eV) | ε₁ xx | ε₁ yy | ε₁ zz | ε₁ xy | ε₁ xz | ε₁ yz | ε₂ xx | ε₂ yy | ε₂ zz | ε₂ xy | ε₂ xz | ε₂ yz | n | k | α (1/µm) | R (%) |
| --- | --- | --- | --- | --- | --- | --- | --- | --- | --- | --- | --- | --- | --- | --- | --- | --- |
| 0.0 | 3.30 | 3.51 | 3.43 | 0.01 | 0.01 | 0.05 | 0.00 | 0.00 | 0.00 | 0.00 | 0.00 | 0.00 | 1.848 | 0.000 | 0.00 | 8.9 |
| 0.5 | 3.31 | 3.52 | 3.44 | 0.01 | 0.01 | 0.05 | 0.00 | 0.00 | 0.00 | 0.00 | 0.00 | 0.00 | 1.851 | 0.000 | 0.00 | 8.9 |
| 1.0 | 3.34 | 3.56 | 3.47 | 0.01 | 0.01 | 0.05 | 0.00 | 0.00 | 0.00 | 0.00 | 0.00 | 0.00 | 1.859 | 0.000 | 0.00 | 9.0 |
| 1.5 | 3.39 | 3.63 | 3.53 | 0.01 | 0.01 | 0.05 | 0.00 | 0.00 | 0.00 | 0.00 | 0.00 | 0.00 | 1.875 | 0.000 | 0.00 | 9.3 |
| 2.0 | 3.47 | 3.73 | 3.63 | 0.02 | 0.01 | 0.06 | 0.00 | 0.00 | 0.00 | 0.00 | 0.00 | 0.00 | 1.900 | 0.000 | 0.00 | 9.6 |
| 2.4 | 3.56 | 3.85 | 3.75 | 0.03 | 0.01 | 0.07 | 0.00 | 0.00 | 0.00 | 0.00 | 0.00 | 0.00 | 1.929 | 0.000 | 0.00 | 10.1 |
| 2.5 | 3.59 | 3.89 | 3.79 | 0.03 | 0.01 | 0.08 | 0.00 | 0.00 | 0.00 | 0.00 | 0.00 | 0.00 | 1.938 | 0.000 | 0.00 | 10.2 |
| 2.6 | 3.62 | 3.93 | 3.83 | 0.03 | 0.01 | 0.08 | 0.00 | 0.00 | 0.00 | 0.00 | 0.00 | 0.00 | 1.948 | 0.000 | 0.00 | 10.3 |
| 2.7 | 3.65 | 3.98 | 3.88 | 0.04 | 0.01 | 0.08 | 0.00 | 0.00 | 0.00 | 0.00 | 0.00 | 0.00 | 1.959 | 0.000 | 0.00 | 10.5 |
| 2.8 | 3.69 | 4.04 | 3.93 | 0.04 | 0.02 | 0.09 | 0.00 | 0.00 | 0.00 | 0.00 | 0.00 | 0.00 | 1.972 | 0.000 | 0.00 | 10.7 |
| 2.9 | 3.74 | 4.10 | 4.00 | 0.05 | 0.02 | 0.10 | 0.00 | 0.00 | 0.00 | 0.00 | 0.00 | 0.00 | 1.986 | 0.000 | 0.00 | 10.9 |
| 3.0 | 3.78 | 4.17 | 4.07 | 0.06 | 0.02 | 0.11 | 0.00 | 0.00 | 0.00 | 0.00 | 0.00 | 0.00 | 2.003 | 0.000 | 0.00 | 11.1 |
| 3.1 | 3.84 | 4.26 | 4.17 | 0.06 | 0.03 | 0.12 | 0.00 | 0.00 | 0.00 | 0.00 | 0.00 | 0.00 | 2.023 | 0.000 | 0.00 | 11.4 |
| 3.2 | 3.91 | 4.37 | 4.31 | 0.08 | 0.04 | 0.14 | 0.00 | 0.00 | 0.00 | 0.00 | 0.00 | 0.00 | 2.049 | 0.000 | 0.00 | 11.8 |
| 3.3 | 4.00 | 4.54 | 4.56 | 0.10 | 0.06 | 0.20 | 0.00 | 0.00 | 0.00 | 0.00 | 0.00 | 0.00 | 2.090 | 0.000 | 0.00 | 12.4 |
| 3.4 | 4.21 | 4.94 | 5.07 | 0.14 | 0.11 | 0.38 | 0.11 | 0.36 | 1.01 | 0.04 | 0.13 | 0.36 | 2.180 | 0.113 | 3.90 | 13.9 |
| 3.5 | 4.21 | 4.98 | 4.72 | 0.20 | 0.08 | 0.09 | 0.07 | 0.28 | 0.17 | 0.07 | 0.04 | 0.08 | 2.153 | 0.041 | 1.45 | 13.4 |
| 3.6 | 4.27 | 4.77 | 4.68 | 0.16 | -0.01 | -0.05 | 0.02 | 0.06 | 0.03 | 0.00 | -0.01 | 0.01 | 2.138 | 0.009 | 0.33 | 13.1 |
| 3.7 | 4.37 | 4.91 | 5.08 | 0.04 | 0.38 | 0.37 | 0.49 | 1.03 | 1.52 | 0.36 | 0.22 | -0.02 | 2.200 | 0.229 | 8.60 | 14.5 |
| 3.8 | 4.48 | 5.14 | 5.02 | 0.04 | 0.16 | 0.21 | 0.28 | 0.60 | 1.31 | 0.24 | -0.18 | -0.43 | 2.215 | 0.165 | 6.35 | 14.7 |
| 3.9 | 4.80 | 5.61 | 4.78 | 0.13 | -0.10 | 0.18 | 0.63 | 0.86 | 1.53 | 0.01 | 0.26 | 0.25 | 2.262 | 0.222 | 8.79 | 15.4 |
| 4.0 | 4.41 | 5.46 | 3.85 | 0.25 | 0.02 | 0.59 | 0.74 | 1.33 | 2.03 | 0.33 | 0.43 | 0.65 | 2.161 | 0.316 | 12.81 | 14.4 |
| 4.1 | 4.13 | 5.79 | 4.10 | -0.06 | -0.27 | 0.04 | 0.71 | 1.47 | 0.82 | 0.41 | -0.06 | 0.22 | 2.174 | 0.231 | 9.58 | 14.0 |
| 4.2 | 4.32 | 4.41 | 3.87 | -0.59 | -0.20 | -0.18 | 0.88 | 1.80 | 1.54 | 0.05 | -0.13 | 0.13 | 2.077 | 0.339 | 14.41 | 13.3 |
| 4.3 | 4.70 | 5.19 | 4.30 | -0.26 | -0.21 | 0.40 | 1.20 | 2.12 | 1.42 | 0.14 | -0.21 | 0.15 | 2.204 | 0.358 | 15.60 | 15.1 |
| 4.4 | 4.62 | 4.87 | 4.00 | -0.09 | -0.01 | -0.06 | 0.74 | 1.81 | 1.10 | -0.06 | 0.06 | 0.11 | 2.140 | 0.284 | 12.68 | 13.9 |
| 4.5 | 4.35 | 3.93 | 3.78 | -0.30 | -0.05 | 0.11 | 1.40 | 2.24 | 1.64 | -0.28 | -0.38 | 0.59 | 2.050 | 0.430 | 19.59 | 13.7 |
| 4.6 | 4.40 | 4.45 | 4.20 | 0.20 | 0.08 | 0.04 | 1.20 | 2.21 | 0.97 | 0.06 | -0.18 | -0.06 | 2.114 | 0.346 | 16.11 | 14.0 |
| 4.7 | 4.60 | 4.03 | 4.19 | -0.02 | 0.21 | 0.13 | 1.03 | 2.06 | 1.07 | -0.17 | -0.01 | 0.37 | 2.094 | 0.330 | 15.73 | 13.7 |
| 4.8 | 4.71 | 3.78 | 4.56 | -0.02 | -0.10 | 0.07 | 2.63 | 2.66 | 1.50 | 0.30 | 0.36 | 0.63 | 2.151 | 0.526 | 25.60 | 16.0 |
| 4.9 | 4.14 | 4.25 | 3.81 | 0.14 | -0.01 | -0.11 | 1.44 | 1.68 | 1.51 | 0.04 | -0.05 | 0.05 | 2.051 | 0.376 | 18.65 | 13.2 |
| 5.0 | 3.99 | 3.89 | 3.64 | 0.33 | -0.08 | 0.02 | 1.95 | 2.17 | 1.73 | 0.01 | 0.11 | -0.04 | 2.019 | 0.483 | 24.49 | 13.6 |
| 5.1 | 4.27 | 3.98 | 3.91 | 0.16 | -0.18 | -0.10 | 1.54 | 2.51 | 1.27 | 0.34 | -0.09 | 0.06 | 2.059 | 0.431 | 22.29 | 13.8 |
| 5.2 | 4.25 | 4.78 | 4.64 | 0.37 | 0.09 | -0.06 | 2.60 | 2.57 | 2.04 | 0.50 | -0.06 | 0.25 | 2.203 | 0.546 | 28.76 | 16.5 |
| 5.3 | 3.61 | 3.56 | 3.72 | -0.11 | -0.12 | -0.09 | 1.62 | 2.51 | 2.00 | 0.07 | -0.25 | -0.15 | 1.974 | 0.518 | 27.82 | 13.4 |
| 5.4 | 3.74 | 4.09 | 3.64 | 0.11 | 0.24 | 0.42 | 1.83 | 2.91 | 2.08 | 0.64 | 0.01 | 0.02 | 2.034 | 0.559 | 30.61 | 14.5 |
| 5.5 | 4.07 | 3.20 | 3.42 | -0.35 | -0.01 | -0.19 | 1.73 | 3.74 | 2.16 | 0.69 | 0.19 | 0.56 | 1.992 | 0.638 | 35.59 | 15.6 |
| 5.6 | 3.84 | 2.30 | 3.72 | -0.59 | -0.15 | -0.07 | 1.78 | 1.97 | 1.69 | -0.04 | 0.20 | 0.15 | 1.876 | 0.484 | 27.46 | 12.2 |
| 5.7 | 3.82 | 2.57 | 3.21 | -0.52 | -0.29 | -0.13 | 2.35 | 2.39 | 2.05 | 0.08 | -0.24 | 0.13 | 1.887 | 0.600 | 34.65 | 13.4 |
| 5.8 | 3.45 | 2.73 | 3.31 | -0.26 | -0.02 | -0.23 | 3.02 | 1.99 | 1.80 | -0.13 | 0.07 | 0.28 | 1.878 | 0.604 | 35.52 | 13.2 |
| 5.9 | 2.89 | 2.86 | 3.28 | -0.09 | -0.05 | -0.07 | 1.65 | 1.49 | 1.46 | -0.19 | -0.19 | 0.20 | 1.787 | 0.428 | 25.61 | 10.2 |
| 6.0 | 2.94 | 2.67 | 3.56 | -0.24 | -0.07 | -0.47 | 1.59 | 1.38 | 1.49 | 0.21 | 0.00 | 0.06 | 1.797 | 0.414 | 25.18 | 10.2 |
| 6.1 | 3.16 | 3.05 | 3.54 | -0.15 | -0.38 | -0.13 | 1.92 | 1.45 | 1.64 | 0.06 | -0.08 | 0.04 | 1.858 | 0.450 | 27.80 | 11.2 |
| 6.2 | 3.02 | 3.34 | 3.63 | -0.12 | -0.04 | -0.30 | 1.47 | 1.20 | 1.68 | 0.08 | -0.31 | -0.13 | 1.865 | 0.389 | 24.43 | 10.7 |
| 6.3 | 3.57 | 3.79 | 3.84 | -0.17 | 0.01 | 0.20 | 1.57 | 1.73 | 1.82 | 0.01 | -0.20 | 0.01 | 1.979 | 0.431 | 27.51 | 12.6 |
| 6.4 | 3.59 | 3.53 | 3.57 | -0.19 | -0.05 | -0.06 | 1.37 | 1.59 | 1.55 | 0.21 | -0.08 | -0.15 | 1.928 | 0.390 | 25.29 | 11.7 |
| 6.5 | 3.82 | 3.61 | 3.64 | -0.49 | -0.04 | 0.02 | 1.87 | 1.81 | 1.75 | 0.15 | -0.36 | 0.05 | 1.976 | 0.458 | 30.18 | 12.9 |
| 6.6 | 3.50 | 3.56 | 3.59 | -0.33 | 0.21 | 0.03 | 1.92 | 1.75 | 1.51 | -0.21 | -0.09 | 0.07 | 1.936 | 0.446 | 29.81 | 12.2 |
| 6.7 | 3.89 | 3.97 | 4.28 | -0.33 | 0.06 | -0.05 | 2.14 | 2.03 | 2.05 | 0.07 | -0.06 | 0.12 | 2.073 | 0.500 | 33.93 | 14.5 |
| 6.8 | 3.28 | 3.36 | 3.77 | -0.32 | -0.12 | 0.01 | 1.89 | 2.52 | 2.43 | -0.01 | 0.00 | 0.10 | 1.952 | 0.583 | 40.20 | 13.8 |
| 6.9 | 3.72 | 3.46 | 3.54 | -0.33 | 0.07 | -0.07 | 2.02 | 2.50 | 1.93 | 0.02 | -0.22 | 0.18 | 1.968 | 0.546 | 38.20 | 13.6 |
| 7.0 | 3.53 | 3.46 | 3.86 | -0.44 | -0.26 | -0.12 | 2.06 | 1.97 | 1.80 | -0.17 | -0.12 | 0.23 | 1.965 | 0.494 | 35.08 | 13.0 |
| 7.1 | 3.41 | 3.39 | 3.70 | -0.33 | 0.12 | -0.36 | 2.19 | 2.54 | 2.50 | -0.32 | -0.19 | 0.16 | 1.968 | 0.612 | 44.04 | 14.3 |
| 7.2 | 3.53 | 3.07 | 3.79 | -0.17 | 0.13 | -0.22 | 2.52 | 2.58 | 2.43 | -0.28 | -0.31 | 0.10 | 1.967 | 0.638 | 46.56 | 14.6 |
| 7.3 | 3.47 | 3.03 | 3.68 | -0.29 | 0.22 | -0.40 | 2.47 | 2.61 | 2.50 | -0.20 | -0.31 | 0.28 | 1.951 | 0.647 | 47.84 | 14.7 |
| 7.4 | 3.29 | 3.24 | 3.53 | -0.39 | 0.51 | -0.31 | 2.95 | 2.66 | 2.89 | -0.26 | -0.24 | 0.00 | 1.968 | 0.720 | 53.99 | 15.7 |
| 7.5 | 2.45 | 2.74 | 3.27 | -0.04 | 0.26 | -0.29 | 3.13 | 2.69 | 2.88 | -0.56 | 0.13 | -0.05 | 1.853 | 0.782 | 59.46 | 15.4 |
| 7.6 | 2.40 | 2.89 | 3.45 | 0.08 | 0.17 | -0.39 | 2.50 | 2.61 | 2.81 | -0.28 | -0.05 | -0.26 | 1.850 | 0.713 | 54.96 | 14.3 |
| 7.7 | 2.53 | 2.62 | 3.23 | -0.06 | 0.06 | -0.14 | 2.23 | 2.53 | 2.74 | -0.16 | 0.11 | -0.27 | 1.808 | 0.691 | 53.92 | 13.5 |
| 7.8 | 2.68 | 2.78 | 3.36 | -0.01 | 0.16 | -0.14 | 2.51 | 2.36 | 3.64 | -0.35 | 0.10 | -0.35 | 1.874 | 0.757 | 59.83 | 15.0 |
| 7.9 | 2.50 | 2.75 | 2.72 | 0.15 | 0.04 | 0.03 | 2.36 | 2.51 | 2.99 | -0.16 | -0.04 | -0.10 | 1.787 | 0.734 | 58.74 | 14.0 |
| 8.0 | 2.58 | 2.91 | 2.47 | 0.08 | 0.35 | 0.04 | 2.04 | 2.26 | 3.13 | -0.17 | -0.04 | -0.06 | 1.772 | 0.699 | 56.66 | 13.4 |
| 8.1 | 2.49 | 2.69 | 2.28 | -0.17 | 0.29 | 0.05 | 2.19 | 2.60 | 2.90 | -0.05 | 0.18 | 0.00 | 1.740 | 0.737 | 60.47 | 13.6 |
| 8.2 | 2.74 | 2.72 | 2.46 | -0.06 | -0.03 | -0.08 | 2.24 | 2.48 | 2.46 | -0.22 | 0.13 | 0.15 | 1.762 | 0.679 | 56.39 | 12.9 |
| 8.3 | 2.62 | 2.63 | 2.31 | 0.07 | 0.16 | -0.13 | 2.32 | 2.38 | 2.60 | -0.03 | 0.13 | -0.14 | 1.735 | 0.701 | 58.97 | 13.0 |
| 8.4 | 2.55 | 2.73 | 2.38 | -0.03 | -0.05 | -0.20 | 2.74 | 2.46 | 2.52 | -0.09 | 0.01 | -0.12 | 1.758 | 0.732 | 62.31 | 13.6 |
| 8.5 | 2.19 | 2.49 | 2.30 | -0.03 | 0.01 | -0.02 | 2.40 | 2.58 | 2.60 | -0.12 | -0.04 | -0.07 | 1.696 | 0.745 | 64.16 | 13.3 |
| 8.6 | 2.24 | 2.53 | 2.43 | 0.02 | -0.01 | -0.13 | 2.28 | 2.63 | 2.30 | -0.15 | 0.06 | 0.07 | 1.702 | 0.706 | 61.54 | 12.7 |
| 8.7 | 2.24 | 2.32 | 2.42 | 0.09 | 0.04 | -0.15 | 2.36 | 2.65 | 2.48 | -0.22 | 0.02 | -0.12 | 1.693 | 0.737 | 64.99 | 13.1 |
| 8.8 | 2.14 | 2.00 | 2.56 | 0.13 | -0.02 | -0.22 | 2.07 | 2.40 | 2.09 | -0.03 | -0.13 | -0.13 | 1.637 | 0.668 | 59.59 | 11.6 |
| 8.9 | 2.11 | 2.17 | 2.40 | 0.00 | 0.18 | -0.06 | 2.11 | 2.37 | 2.57 | -0.03 | -0.09 | -0.17 | 1.653 | 0.711 | 64.14 | 12.3 |
| 9.0 | 2.37 | 2.25 | 2.43 | -0.04 | 0.17 | -0.08 | 1.89 | 2.33 | 2.49 | -0.07 | 0.06 | -0.27 | 1.673 | 0.668 | 60.96 | 11.8 |
| 9.1 | 2.44 | 2.29 | 2.41 | -0.02 | 0.08 | 0.04 | 2.07 | 2.30 | 2.62 | -0.06 | 0.00 | -0.26 | 1.690 | 0.689 | 63.51 | 12.3 |
| 9.2 | 2.25 | 2.28 | 2.07 | -0.06 | 0.11 | 0.17 | 2.07 | 2.25 | 2.74 | -0.01 | 0.00 | -0.15 | 1.647 | 0.716 | 66.72 | 12.5 |
| 9.3 | 2.42 | 2.51 | 2.21 | -0.11 | 0.23 | 0.08 | 1.96 | 2.32 | 2.46 | 0.00 | 0.05 | -0.17 | 1.680 | 0.668 | 62.98 | 12.0 |
| 9.4 | 2.35 | 2.31 | 2.20 | -0.11 | 0.14 | 0.02 | 2.13 | 2.60 | 2.67 | -0.12 | 0.23 | -0.03 | 1.680 | 0.733 | 69.85 | 12.9 |
| 9.5 | 2.52 | 2.09 | 1.99 | -0.13 | 0.04 | 0.14 | 2.04 | 2.37 | 2.40 | -0.10 | 0.08 | -0.04 | 1.637 | 0.692 | 66.68 | 12.0 |
| 9.6 | 2.45 | 2.08 | 2.06 | -0.07 | -0.03 | 0.01 | 2.32 | 2.39 | 2.42 | -0.26 | 0.27 | -0.05 | 1.648 | 0.721 | 70.18 | 12.5 |
| 9.7 | 2.21 | 2.23 | 1.96 | -0.01 | -0.09 | 0.09 | 2.46 | 2.22 | 2.50 | -0.31 | 0.24 | -0.07 | 1.633 | 0.733 | 72.05 | 12.6 |
| 9.8 | 2.25 | 2.19 | 2.05 | 0.20 | -0.15 | 0.05 | 2.29 | 2.33 | 2.24 | -0.17 | 0.08 | -0.07 | 1.629 | 0.702 | 69.69 | 12.1 |
| 9.9 | 2.13 | 2.19 | 2.19 | 0.02 | -0.07 | -0.04 | 2.06 | 2.18 | 2.18 | -0.18 | 0.06 | 0.01 | 1.615 | 0.662 | 66.44 | 11.2 |
| 10.0 | 2.22 | 2.19 | 2.12 | 0.07 | -0.10 | 0.09 | 1.91 | 2.22 | 2.29 | -0.12 | 0.12 | -0.12 | 1.616 | 0.661 | 67.00 | 11.3 |
| 10.1 | 2.39 | 2.36 | 2.15 | -0.02 | -0.07 | 0.16 | 1.88 | 2.21 | 2.41 | -0.08 | 0.06 | -0.08 | 1.652 | 0.656 | 67.15 | 11.5 |
| 10.2 | 2.50 | 2.53 | 2.05 | 0.02 | -0.14 | 0.13 | 2.21 | 2.23 | 2.14 | -0.11 | -0.06 | 0.11 | 1.670 | 0.657 | 67.87 | 11.7 |
| 10.3 | 2.29 | 2.38 | 2.37 | 0.10 | 0.02 | -0.02 | 2.06 | 2.45 | 2.22 | -0.18 | -0.04 | 0.01 | 1.673 | 0.671 | 70.02 | 11.9 |
| 10.4 | 2.49 | 2.57 | 2.25 | 0.07 | -0.03 | 0.10 | 1.97 | 2.30 | 2.42 | -0.11 | -0.04 | -0.03 | 1.695 | 0.659 | 69.42 | 12.0 |
| 10.5 | 2.61 | 2.38 | 2.24 | 0.11 | 0.04 | 0.10 | 2.17 | 2.47 | 2.38 | -0.11 | -0.01 | 0.11 | 1.698 | 0.688 | 73.21 | 12.4 |
| 10.6 | 2.56 | 2.43 | 2.32 | -0.03 | -0.06 | -0.03 | 2.19 | 2.66 | 2.33 | -0.09 | 0.05 | 0.11 | 1.710 | 0.700 | 75.20 | 12.7 |
| 10.7 | 2.40 | 2.04 | 2.34 | 0.06 | 0.06 | -0.08 | 2.30 | 2.63 | 2.61 | -0.09 | -0.01 | 0.03 | 1.679 | 0.748 | 81.11 | 13.3 |
| 10.8 | 2.63 | 2.23 | 1.91 | 0.03 | -0.01 | -0.08 | 2.41 | 2.62 | 2.91 | -0.29 | -0.02 | -0.11 | 1.694 | 0.782 | 85.59 | 14.0 |
| 10.9 | 2.78 | 2.18 | 1.93 | 0.22 | 0.00 | 0.04 | 2.64 | 2.61 | 2.64 | -0.04 | -0.03 | 0.11 | 1.701 | 0.772 | 85.31 | 13.9 |
| 11.0 | 2.13 | 1.90 | 1.87 | 0.02 | 0.13 | -0.11 | 2.60 | 2.88 | 2.61 | -0.01 | -0.01 | 0.13 | 1.628 | 0.829 | 92.40 | 14.3 |
| 11.1 | 2.30 | 1.98 | 1.83 | -0.07 | 0.02 | -0.12 | 3.01 | 2.72 | 2.62 | -0.15 | 0.17 | 0.06 | 1.656 | 0.840 | 94.55 | 14.7 |
| 11.2 | 2.14 | 2.09 | 1.99 | 0.12 | -0.01 | -0.19 | 2.89 | 2.95 | 2.89 | -0.32 | 0.05 | 0.16 | 1.680 | 0.865 | 98.16 | 15.3 |
| 11.3 | 2.12 | 2.10 | 1.83 | 0.43 | -0.10 | -0.31 | 2.73 | 3.41 | 2.91 | -0.08 | 0.06 | -0.38 | 1.680 | 0.898 | 102.82 | 15.9 |
| 11.4 | 2.26 | 1.82 | 1.76 | 0.33 | -0.02 | -0.05 | 2.86 | 2.94 | 2.64 | 0.04 | -0.08 | -0.04 | 1.638 | 0.860 | 99.33 | 15.0 |
| 11.5 | 2.08 | 1.14 | 1.77 | -0.02 | -0.06 | 0.02 | 3.21 | 3.17 | 2.69 | 0.19 | -0.11 | -0.03 | 1.599 | 0.945 | 110.14 | 16.5 |
| 11.6 | 2.05 | 1.70 | 1.79 | 0.18 | 0.20 | -0.17 | 3.29 | 3.12 | 2.70 | 0.10 | -0.30 | -0.07 | 1.644 | 0.924 | 108.59 | 16.2 |
| 11.7 | 1.81 | 1.39 | 1.88 | 0.15 | 0.07 | -0.05 | 2.87 | 2.78 | 2.88 | 0.06 | 0.18 | -0.07 | 1.581 | 0.898 | 106.55 | 15.4 |
| 11.8 | 1.71 | 1.41 | 1.51 | 0.04 | -0.03 | -0.11 | 3.32 | 3.08 | 3.08 | 0.21 | -0.22 | -0.14 | 1.591 | 0.993 | 118.77 | 17.3 |
| 11.9 | 2.02 | 1.53 | 1.67 | 0.27 | 0.13 | -0.15 | 3.27 | 2.72 | 2.68 | 0.12 | 0.02 | -0.13 | 1.599 | 0.905 | 109.12 | 15.6 |
| 12.0 | 1.35 | 1.33 | 1.66 | -0.15 | 0.27 | -0.15 | 2.95 | 2.74 | 2.64 | 0.12 | 0.00 | -0.07 | 1.512 | 0.918 | 111.61 | 15.6 |
| 12.1 | 1.21 | 1.38 | 2.38 | -0.03 | 0.07 | -0.22 | 3.00 | 3.10 | 3.06 | 0.19 | 0.09 | -0.37 | 1.602 | 0.954 | 116.95 | 16.8 |
| 12.2 | 1.13 | 1.04 | 0.81 | -0.19 | 0.05 | 0.17 | 2.48 | 2.55 | 2.68 | -0.11 | 0.18 | -0.08 | 1.369 | 0.938 | 115.98 | 15.7 |
| 12.3 | 0.91 | 0.98 | 0.50 | 0.06 | 0.32 | 0.06 | 2.70 | 2.69 | 2.97 | 0.02 | 0.14 | -0.21 | 1.360 | 1.024 | 127.69 | 17.9 |
| 12.4 | 1.15 | 1.08 | 1.05 | -0.04 | 0.12 | 0.09 | 2.76 | 2.55 | 2.99 | -0.01 | 0.18 | -0.13 | 1.426 | 0.969 | 121.83 | 16.4 |
| 12.5 | 0.77 | 0.97 | 0.62 | -0.04 | 0.06 | 0.19 | 2.51 | 2.40 | 2.44 | -0.02 | 0.18 | 0.00 | 1.296 | 0.945 | 119.68 | 16.0 |
| 12.6 | 0.90 | 0.93 | 0.74 | -0.05 | -0.01 | 0.21 | 2.70 | 2.68 | 2.83 | 0.12 | 0.15 | -0.22 | 1.364 | 1.003 | 128.12 | 17.3 |
| 12.7 | 1.06 | 1.20 | 0.97 | -0.14 | 0.01 | 0.00 | 2.34 | 2.28 | 2.42 | -0.03 | -0.01 | -0.10 | 1.353 | 0.867 | 111.62 | 14.0 |
| 12.8 | 1.08 | 0.94 | 0.55 | -0.06 | -0.01 | 0.28 | 2.30 | 2.48 | 2.81 | 0.00 | 0.14 | -0.28 | 1.328 | 0.952 | 123.52 | 16.1 |
| 12.9 | 1.30 | 0.97 | 0.79 | -0.04 | 0.08 | 0.34 | 2.73 | 2.61 | 2.40 | -0.20 | 0.18 | -0.03 | 1.377 | 0.937 | 122.55 | 15.9 |
| 13.0 | 0.85 | 0.73 | 0.76 | -0.17 | -0.09 | 0.28 | 2.45 | 2.34 | 2.26 | 0.03 | 0.14 | 0.00 | 1.276 | 0.921 | 121.31 | 15.5 |
| 13.1 | 1.15 | 1.00 | 0.91 | -0.16 | -0.05 | 0.21 | 2.68 | 2.23 | 2.30 | -0.32 | 0.03 | 0.17 | 1.347 | 0.891 | 118.33 | 14.6 |
| 13.2 | 0.83 | 1.04 | 0.81 | -0.03 | -0.06 | 0.16 | 2.11 | 2.27 | 2.29 | -0.01 | 0.02 | 0.16 | 1.282 | 0.866 | 115.93 | 14.0 |
| 13.3 | 0.83 | 0.99 | 0.80 | 0.08 | 0.05 | 0.14 | 2.15 | 2.50 | 2.33 | -0.11 | 0.12 | 0.38 | 1.296 | 0.898 | 120.99 | 14.7 |
| 13.5 | 0.90 | 0.70 | 0.75 | -0.03 | -0.08 | -0.04 | 2.16 | 2.12 | 1.97 | -0.13 | 0.03 | 0.05 | 1.228 | 0.849 | 116.16 | 13.6 |
| 14.0 | 0.63 | 0.57 | 0.68 | 0.00 | -0.02 | -0.04 | 2.15 | 2.10 | 2.20 | -0.19 | 0.12 | 0.00 | 1.197 | 0.898 | 127.41 | 15.0 |
| 14.5 | 0.64 | 0.56 | 0.60 | 0.08 | -0.05 | 0.00 | 1.93 | 1.84 | 1.93 | 0.01 | 0.07 | -0.14 | 1.139 | 0.835 | 122.65 | 13.6 |
| 15.0 | 0.62 | 0.66 | 0.43 | 0.04 | -0.12 | -0.04 | 1.94 | 1.86 | 1.91 | 0.02 | 0.10 | -0.14 | 1.131 | 0.841 | 127.90 | 13.9 |
| 15.5 | 0.71 | 0.64 | 0.59 | 0.09 | -0.12 | 0.02 | 1.80 | 1.75 | 1.64 | 0.06 | 0.04 | 0.00 | 1.116 | 0.774 | 121.66 | 12.1 |
| 16.0 | 0.64 | 0.76 | 0.59 | 0.03 | -0.07 | 0.00 | 1.72 | 1.65 | 1.52 | 0.01 | -0.04 | 0.03 | 1.100 | 0.741 | 120.10 | 11.3 |
| 16.5 | 0.64 | 0.52 | 0.45 | 0.04 | -0.05 | 0.12 | 1.62 | 1.73 | 1.54 | 0.01 | -0.01 | -0.07 | 1.061 | 0.768 | 128.46 | 12.3 |
| 17.0 | 0.74 | 0.52 | 0.54 | 0.01 | -0.09 | 0.14 | 1.51 | 1.71 | 1.56 | -0.05 | -0.06 | 0.01 | 1.073 | 0.743 | 128.08 | 11.6 |
| 17.5 | 0.59 | 0.56 | 0.60 | -0.06 | -0.05 | 0.11 | 1.50 | 1.51 | 1.42 | 0.05 | 0.00 | 0.02 | 1.043 | 0.710 | 125.85 | 10.9 |
| 18.0 | 0.46 | 0.40 | 0.54 | 0.03 | 0.01 | 0.05 | 1.55 | 1.59 | 1.59 | -0.04 | 0.00 | 0.16 | 1.027 | 0.768 | 140.02 | 12.6 |
| 18.5 | 0.54 | 0.43 | 0.58 | 0.06 | -0.06 | -0.03 | 1.33 | 1.34 | 1.35 | -0.03 | 0.01 | 0.01 | 0.989 | 0.678 | 127.22 | 10.5 |
| 19.0 | 0.43 | 0.30 | 0.52 | 0.04 | 0.03 | 0.03 | 1.31 | 1.29 | 1.31 | -0.03 | -0.10 | 0.04 | 0.945 | 0.689 | 132.66 | 11.3 |
| 19.5 | 0.53 | 0.45 | 0.49 | 0.08 | -0.03 | -0.09 | 1.24 | 1.32 | 1.39 | 0.01 | -0.05 | 0.05 | 0.973 | 0.677 | 133.80 | 10.6 |
| 20.0 | 0.49 | 0.47 | 0.53 | 0.06 | -0.01 | -0.05 | 1.25 | 1.24 | 1.32 | 0.05 | 0.02 | 0.03 | 0.964 | 0.659 | 133.50 | 10.2 |
| 20.5 | 0.54 | 0.40 | 0.44 | 0.07 | 0.01 | -0.09 | 1.29 | 1.14 | 1.21 | 0.00 | 0.05 | -0.05 | 0.936 | 0.648 | 134.58 | 10.3 |
| 21.0 | 0.45 | 0.38 | 0.45 | 0.02 | 0.01 | -0.06 | 1.06 | 1.03 | 1.11 | 0.07 | -0.03 | -0.05 | 0.887 | 0.602 | 128.18 | 9.6 |
| 21.5 | 0.46 | 0.42 | 0.53 | -0.01 | -0.04 | -0.03 | 1.09 | 1.07 | 1.12 | 0.04 | -0.04 | -0.09 | 0.911 | 0.600 | 130.66 | 9.2 |
| 22.0 | 0.47 | 0.48 | 0.53 | 0.03 | 0.00 | -0.01 | 1.05 | 1.06 | 1.08 | 0.01 | -0.01 | -0.07 | 0.912 | 0.582 | 129.86 | 8.7 |
| 22.5 | 0.49 | 0.46 | 0.41 | 0.01 | 0.11 | 0.03 | 1.01 | 1.04 | 1.06 | 0.04 | -0.05 | -0.07 | 0.890 | 0.581 | 132.47 | 9.0 |
| 23.0 | 0.60 | 0.55 | 0.54 | 0.00 | 0.12 | 0.08 | 1.08 | 0.91 | 0.95 | 0.04 | -0.01 | -0.01 | 0.921 | 0.531 | 123.72 | 7.4 |

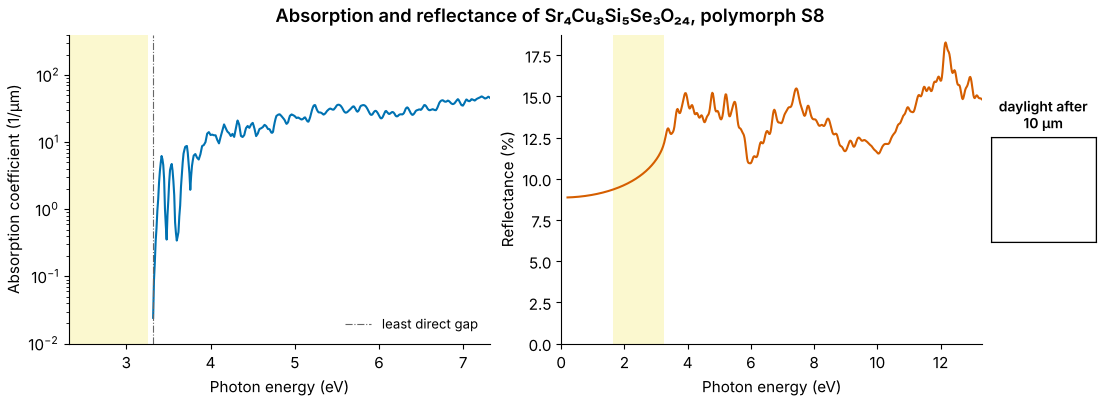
The absorption coefficient of the mean permittivity (left), and the reflectance face on as a mean over polarisations, smoothed by 0.05 eV (middle), moved up by 1.28 eV to HSE06's gap. Yellow marks the visible range. The square is the colour of daylight after 10 µm of the crystal, with no loss to reflection.

Daylight that has passed 10 µm of the crystal has the CIELAB coordinates L* 100, a* 0, b* 0, which is colourless. With no shift it has L* 47, a* 79, b* 80, which is red. Daylight and the eye are the CIE's standards, D65 and the observer of 1931. Excitons, which are left out, absorb below the gap, and so could colour it.

These are the most prominent peaks of the mean ε₂ between bands below 13 eV, after smoothing by 0.1 eV. The shares are those of the transitions within 0.25 eV of each, by the shells on which they start and end.

| Energy (eV) | ε₂ | Largest shares |
| --- | --- | --- |
| 5.46 | 2.22 | Cu d → O p 25%, Cu d → Se p 17% and Cu d → Cu d 12% |
| 7.48 | 2.74 | O p → O p 13%, Cu d → O p 12% and Cu d → Sr d 10% |
| 12.12 | 3.01 | O p → Sr d 22% and O p → O p 15% |

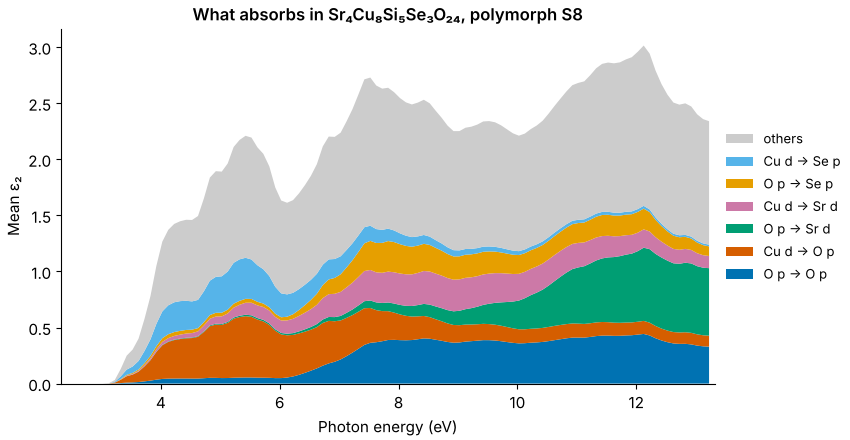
The mean ε₂, moved up by 1.28 eV to HSE06's gap, smoothed by 0.1 eV and split by the shells on which its transitions start and end. The shares are those at the coarser mesh's points, by the states' weights in the atoms' spheres.

#### Energy loss and films

A fast electron loses energy in proportion to −Im(1/ε), which peaks at a plasmon, where ε₁ passes through zero. A peak at which ε₁ stays far from zero comes from transitions between bands, and the main plasmon can lie above the range shown. Local fields, which are left out, move such peaks, and transitions above 30 eV count here only by their static part. The curve is highest near the end of its range, and isn't reliable there, since local fields can damp such a rise strongly and the calculated bands are running out.

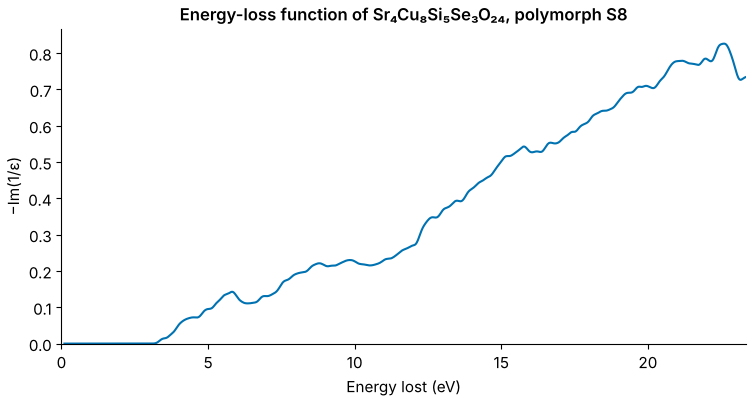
The loss function of the mean permittivity, as fast electrons would see it at small angles, moved up by 1.28 eV to HSE06's gap, smoothed by 0.1 eV.

| Peak (eV) | −Im(1/ε) | ε₁ there | ε₂ there |
| --- | --- | --- | --- |
| 22.60 | 0.83 | 0.43 | 1.06 |

A free-standing film of thickness d passes the share |(1 − r²) e^(iδ) / (1 − r² e^(2iδ))|² of the light, with r = (√ε − 1)/(√ε + 1) and δ = 2π √ε d/λ. The table gives it in %, for the mean permittivity.

| Wavelength (nm) | 50 nm | 200 nm | 1000 nm |
| --- | --- | --- | --- |
| 193 | 21.4 | 0.3 | 0.0 |
| 248 | 24.8 | 0.6 | 0.0 |
| 355 | 59.2 | 51.5 | 29.6 |
| 405 | 63.4 | 99.9 | 98.5 |
| 486 | 68.5 | 68.4 | 100.0 |
| 589 | 74.3 | 76.6 | 67.8 |
| 656 | 77.6 | 90.8 | 83.3 |
| 1064 | 89.3 | 77.7 | 69.4 |
| 1550 | 94.5 | 69.9 | 72.1 |
| 2500 | 97.8 | 78.4 | 70.1 |

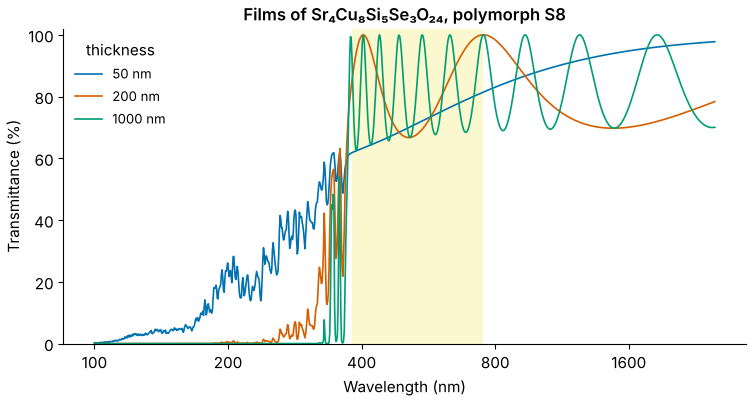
The transmittance of free-standing films of fine grains, with their interference fringes, moved up by 1.28 eV to HSE06's gap. Yellow marks the visible range.

#### Refractive index

Under the gap the principal indices are the roots of the tensor's eigenvalues, and the birefringence is the greatest less the least. The lattice's part, which lowers the index in the infrared, is left out.

| Wavelength (nm) | Least | Middle | Greatest | Mean | Birefringence |
| --- | --- | --- | --- | --- | --- |
| 405 | 1.952 | 2.014 | 2.076 | 2.014 | 0.125 |
| 486 | 1.897 | 1.941 | 1.989 | 1.942 | 0.092 |
| 589 | 1.867 | 1.904 | 1.947 | 1.906 | 0.080 |
| 656 | 1.856 | 1.891 | 1.932 | 1.893 | 0.076 |
| 1064 | 1.831 | 1.862 | 1.898 | 1.863 | 0.067 |
| 1550 | 1.823 | 1.853 | 1.888 | 1.855 | 0.065 |
| 2500 | 1.819 | 1.849 | 1.883 | 1.850 | 0.064 |
| 5000 | 1.817 | 1.847 | 1.881 | 1.848 | 0.063 |

The Abbe number is (n₅₈₉ − 1)/(n₄₈₆ − n₆₅₆) = 0.9060/0.04933 = 18. Infrared phonons and excitons, which are missing, would both lower it.

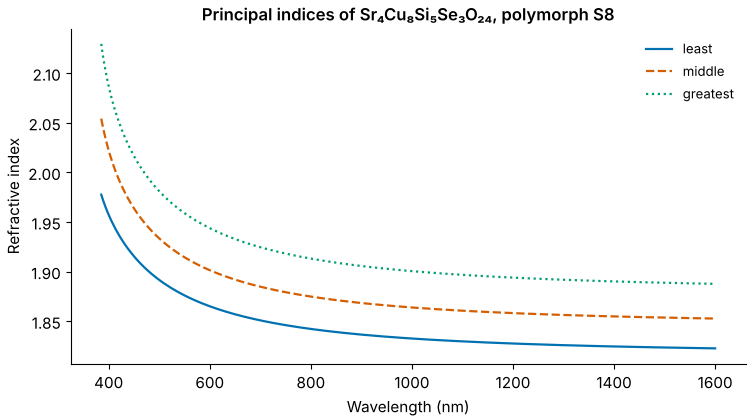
The three principal refractive indices where the crystal doesn't absorb by direct transitions, moved up by 1.28 eV to HSE06's gap. The lattice's part is left out.

Up to 2.49 eV the mean permittivity fits Sellmeier's form n² = 2.3686 + 1.0457 λ²/(λ² − 0.06030), with λ in µm, and misses by 2.2e-04 as a root mean square. From it come the group index, n − λ dn/dλ, and the dispersion of the group velocity, λ³/(2πc²) d²n/dλ². The lattice's part, which turns the dispersion negative in the infrared, is left out.

| Wavelength (nm) | Index | Group index | Dispersion (fs²/mm) |
| --- | --- | --- | --- |
| 589 | 1.906 | 2.046 | 549 |
| 656 | 1.893 | 1.998 | 437 |
| 1064 | 1.864 | 1.897 | 201 |
| 1550 | 1.855 | 1.870 | 126 |
| 2500 | 1.851 | 1.856 | 75 |

#### Excitons

The gap is indirect, so this is the exciton between the two band edges, and not the one that light makes directly. The band structure's run gave the edges' curvatures along x, y and z, as inverse masses in units of the free electron's: 0.052, 0.079, 0.073 for holes and 0.357, 0.850, 0.441 for electrons. Their means are 0.068 and 0.549, so the reduced mass is μ = 1/(0.068 + 0.549) = 1.620. With the electronic permittivity ε = 3.41, the hydrogen model binds an exciton by 13.606 eV × μ/ε² = 1891 meV, at a radius of 0.529 Å × ε/μ = 1.1 Å. That radius is under 8 Å, the least at which the model is trusted here, so the number only says that the exciton is tightly bound.

#### As a solar absorber

A film of thickness d with a mirror behind it absorbs the share 1 − exp(−2αd) of each energy in the standard spectrum AM1.5G (ASTM G173, 1000 W/m²), which gives its short-circuit current J. Its dark current is taken as the emission of a perfect absorber with its gap of 3.2834 eV, without spin–orbit coupling, at 300 K: J₀ = 2πq (kT)³ (x² + 2x + 2) exp(−x)/(h³c²) = 3.11e-49 mA/cm², with q the electron's charge and x the gap over kT. So a weak edge lowers the current, and isn't allowed to raise the open-circuit voltage, V = kT ln(J/J₀ + 1)/q. The efficiency is the greatest power on the diode's curve, J × V × the fill factor, over the sunlight's. All the sunlight above the gap would give 0.9 mA/cm² and 2.4%, which is Shockley and Queisser's limit. Defects, reflection and transport are left out.

| Thickness (nm) | J (mA/cm²) | Share of the light above the gap (%) | V (V) | Fill factor | Efficiency (%) |
| --- | --- | --- | --- | --- | --- |
| 50 | 0.20 | 23 | 2.846 | 0.949 | 0.5 |
| 100 | 0.32 | 37 | 2.858 | 0.949 | 0.9 |
| 200 | 0.45 | 52 | 2.867 | 0.949 | 1.2 |
| 500 | 0.59 | 69 | 2.874 | 0.949 | 1.6 |
| 1000 | 0.67 | 77 | 2.877 | 0.949 | 1.8 |
| 2000 | 0.72 | 84 | 2.879 | 0.949 | 2.0 |
| 5000 | 0.76 | 88 | 2.880 | 0.949 | 2.1 |

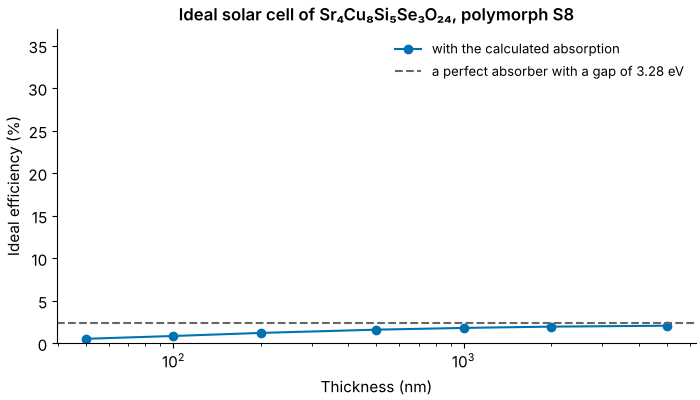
An ideal solar cell's efficiency against the film's thickness, with two passes of the light and a perfect absorber's dark current.

#### Error bars

Each value was found again from the coarser mesh's spectrum, and with the gap raised by its own error bar. Its error bar is the root of the sum of the two changes' squares. That covers the sampling of the Brillouin zone alone. The last column has each value with r²SCAN+rVV10's own gap, and so shows how much it hangs on the functional. Neither covers excitons, local fields or the lattice's motion.

|  | Finer mesh | Coarser mesh | Gap raised by its error bar | ± | With no shift |
| --- | --- | --- | --- | --- | --- |
| Mean electronic permittivity after the shift | 3.414 | 3.472 | 3.413 | 0.057 | 3.863 |
| Least principal permittivity | 3.300 | 3.350 | 3.299 | 0.050 | 3.705 |
| Greatest principal permittivity | 3.534 | 3.599 | 3.533 | 0.065 | 4.032 |
| Mean index at 589 nm | 1.9060 | 1.9230 | 1.9055 | 0.0170 | – |
| Birefringence at 589 nm without local fields | 0.0795 | 0.0839 | 0.0794 | 0.0044 | – |
| Abbe number | 18.4 | 18.2 | 18.4 | 0.2 | – |
| Energy at which absorption first reaches 1 per µm (eV) | 3.369 | 3.384 | 3.380 | 0.018 | 2.106 |
| Absorption 0.5 eV above the least direct gap (1/µm) | 6.65 | 7.55 | 6.74 | 0.90 | 4.40 |
| Absorption 1 eV above the least direct gap (1/µm) | 20.67 | 19.94 | 21.17 | 0.89 | 14.70 |
| Ideal solar efficiency of a 500 nm film (%) | 1.61 | 1.45 | 1.54 | 0.18 | 16.86 |
| Ideal solar efficiency of a 2 µm film (%) | 1.97 | 1.68 | 1.91 | 0.30 | 19.58 |
| Solar limit of a perfect absorber with the same gap (%) | 2.36 | 2.36 | 2.33 | 0.03 | 22.66 |
| Reflectance at 589 nm (%) | 9.72 | 9.97 | 9.71 | 0.25 | 14.42 |

The error bar of HSE06's gaps is the 0.0051 eV between its two meshes, and covers the mesh alone.

#### Limits

The shift rests on HSE06. Another hybrid can give another gap, which the error bars don't cover.

The exciton's radius is too small for the hydrogen model, so its binding is only a rough size.

Local fields differ between the axes, so they can change the birefringence by far more than its error bar here. A self-consistent response to a field includes them, and this spectrum doesn't.



Further known sources of error: the limited number of empty bands.

## Carrier masses of Sr4Cu8Si5Se3O24 (S8)

The bands are VASP's, in r²SCAN, with a Hubbard U where the polymorph has one.

The values are those of state S8, which stands for the polymorph.

### The bands

The cell, in Å, is the one relaxed in r²SCAN+rVV10, with 44 atoms. Tensors below are in its Cartesian frame, directions in square brackets are the nearest short multiples of its vectors, within 8°, and k-points are fractions of its reciprocal vectors.

```
    7.1894     0.0054     0.0089
    2.2358     7.5397    -0.0257
    0.7515     3.8245    11.2524
```

The density was found in r²SCAN without spin–orbit coupling, in VASP, with plane waves to 500 eV on a 4×4×3 mesh. rVV10, which serves the forces, is left out.

VASP printed these iterations, with the energy, its change and the residuals:

```
       N       E                     dE             d eps       ncg     rms          rms(c)
DAV:   1    -0.482752985729E+03   -0.48275E+03   -0.90407E+00 13768   0.245E+01    0.178E+01
DAV:   2    -0.482735097018E+03    0.17889E-01   -0.92404E+00 11776   0.287E+01    0.130E+01
DAV:   3    -0.482290235505E+03    0.44486E+00   -0.27049E+00 11784   0.218E+01    0.787E+00
DAV:   4    -0.482383413900E+03   -0.93178E-01   -0.94028E-01 16760   0.733E+00    0.394E+00
DAV:   5    -0.482303507747E+03    0.79906E-01   -0.62183E-01 12656   0.778E+00    0.146E+00
DAV:   6    -0.482304981234E+03   -0.14735E-02   -0.16388E-01 17440   0.278E+00    0.777E-01
DAV:   7    -0.482304229468E+03    0.75177E-03   -0.28140E-02 13520   0.132E+00    0.560E-01
DAV:   8    -0.482304826847E+03   -0.59738E-03   -0.85162E-03 14928   0.523E-01    0.396E-01
DAV:   9    -0.482304804578E+03    0.22269E-04   -0.56668E-03 11456   0.721E-01    0.176E-01
DAV:  10    -0.482304634119E+03    0.17046E-03   -0.87939E-04 10656   0.305E-01    0.542E-02
DAV:  11    -0.482304647846E+03   -0.13728E-04   -0.29751E-04  9632   0.125E-01    0.322E-02
DAV:  12    -0.482304653978E+03   -0.61320E-05   -0.15521E-04  7680   0.837E-02    0.245E-02
DAV:  13    -0.482304654871E+03   -0.89232E-06   -0.56620E-05  6696   0.438E-02
   1 F= -.48230465E+03 E0= -.48230465E+03  d E =-.135746E-26
```

Transport needs the bands' slopes within a few kT of each edge, which a uniform mesh smooths over where a valley is narrow. So the levels were found on a 6×6×4 mesh, and its spacing was then halved, up to three times, wherever a band bends sharply near an edge. That gave 83 distinct k-points, 76 of them on the uniform mesh. 14 valence and 8 conduction bands come within 1.2 eV of the edges, and BoltzTraP2 fitted each by a Fourier series that reaches 83 Å in real space. The density, the levels and the fit took 3500 s on 16 CPUs (AMD EPYC).

These are the levels in eV that VASP returned at those k-points, beginning with the nearest to either edge. V1 is the highest valence level and C1 the lowest conduction level.

| k | V3 | V2 | V1 | C1 | C2 | C3 |
| --- | --- | --- | --- | --- | --- | --- |
| (0, 0, 0.5) | 3.9344 | 4.0712 | 4.3357 | 6.3939 | 6.6103 | 6.6729 |
| (0, 0.5, 0.5) | 3.9263 | 4.0812 | 4.3704 | 6.5049 | 6.7551 | 6.8139 |
| (0.167, 0.5, 0.5) | 3.9364 | 4.0853 | 4.3669 | 6.5284 | 6.6808 | 6.7794 |
| (0, 0.5, 0.25) | 3.9299 | 4.0809 | 4.3657 | 6.4875 | 6.7322 | 6.8297 |
| (0.167, 0.5, −0.25) | 3.9390 | 4.0828 | 4.3643 | 6.5138 | 6.6652 | 6.7852 |
| (0.083, 0, 0.5) | 3.9316 | 4.0726 | 4.3349 | 6.4001 | 6.6197 | 6.6766 |
| (0, 0, 0.375) | 3.9362 | 4.0699 | 4.3343 | 6.4014 | 6.6070 | 6.6777 |
| (0, 0.333, 0.5) | 3.9237 | 4.0792 | 4.3615 | 6.5066 | 6.6788 | 6.8184 |
| (0, 0.5, 0) | 3.9341 | 4.0805 | 4.3611 | 6.4715 | 6.7139 | 6.8386 |
| (0.167, 0.5, 0.25) | 3.9388 | 4.0872 | 4.3608 | 6.5141 | 6.6627 | 6.8046 |
| (0.083, 0, 0.375) | 3.9319 | 4.0716 | 4.3334 | 6.4044 | 6.6285 | 6.6696 |
| (0.167, −0.333, 0.5) | 3.9145 | 4.0855 | 4.3599 | 6.5132 | 6.6850 | 6.8163 |
| (0.333, 0.5, 0.5) | 3.9513 | 4.0934 | 4.3598 | 6.5349 | 6.5735 | 6.7856 |
| (0, 0.333, −0.25) | 3.9251 | 4.0789 | 4.3581 | 6.4782 | 6.6591 | 6.8443 |
| (0.167, 0.5, 0) | 3.9415 | 4.0846 | 4.3581 | 6.5002 | 6.6507 | 6.8034 |
| (0.167, −0.333, −0.25) | 3.9172 | 4.0811 | 4.3575 | 6.5188 | 6.7091 | 6.7907 |
| (0.333, 0.5, −0.25) | 3.9534 | 4.0912 | 4.3573 | 6.5268 | 6.5643 | 6.7922 |
| (0, 0.333, 0.25) | 3.9271 | 4.0772 | 4.3562 | 6.5204 | 6.6869 | 6.8035 |
| (0.5, 0.5, 0.5) | 3.9570 | 4.0976 | 4.3561 | 6.4779 | 6.5933 | 6.7892 |
| (0, 0.083, −0.375) | 3.9336 | 4.0714 | 4.3372 | 6.4084 | 6.5990 | 6.7006 |
| (0.167, 0.333, 0.5) | 3.9442 | 4.0816 | 4.3559 | 6.5443 | 6.6142 | 6.7472 |
| (0.167, −0.333, 0.25) | 3.9179 | 4.0867 | 4.3557 | 6.4899 | 6.6707 | 6.8287 |
| (0.333, −0.333, 0.5) | 3.9274 | 4.0939 | 4.3538 | 6.5366 | 6.6065 | 6.7948 |
| (0.333, 0.5, 0.25) | 3.9536 | 4.0955 | 4.3536 | 6.5266 | 6.5698 | 6.7972 |
| (0.167, 0.333, −0.25) | 3.9468 | 4.0810 | 4.3535 | 6.5183 | 6.5907 | 6.7826 |
| (0.167, −0.333, 0) | 3.9210 | 4.0820 | 4.3532 | 6.4951 | 6.6862 | 6.8115 |
| (0, 0.333, 0) | 3.9289 | 4.0767 | 4.3528 | 6.4897 | 6.6615 | 6.8496 |
| (0.333, −0.333, −0.25) | 3.9275 | 4.0877 | 4.3528 | 6.5337 | 6.6122 | 6.7936 |
| (0, 0.083, 0.5) | 3.9328 | 4.0720 | 4.3379 | 6.4118 | 6.6045 | 6.6900 |
| (0.083, 0.083, −0.375) | 3.9387 | 4.0719 | 4.3355 | 6.4128 | 6.5939 | 6.7101 |
| (0.5, 0.5, 0.25) | 3.9595 | 4.0976 | 4.3514 | 6.4747 | 6.5846 | 6.7984 |
| (0.333, 0.5, 0) | 3.9555 | 4.0931 | 4.3511 | 6.5235 | 6.5554 | 6.8016 |
| (0.083, 0.083, 0.5) | 3.9366 | 4.0727 | 4.3361 | 6.4133 | 6.6084 | 6.6891 |
| (0.167, 0.333, 0.25) | 3.9470 | 4.0804 | 4.3492 | 6.5598 | 6.6123 | 6.7564 |
| (0.333, −0.333, 0.25) | 3.9300 | 4.0963 | 4.3490 | 6.5237 | 6.5998 | 6.8069 |
| (0.333, 0.333, 0.5) | 3.9517 | 4.0907 | 4.3485 | 6.5088 | 6.5992 | 6.7544 |
| (0.333, −0.333, 0) | 3.9300 | 4.0898 | 4.3481 | 6.5227 | 6.6020 | 6.8076 |
| (0.5, 0.333, 0.5) | 3.9436 | 4.0968 | 4.3480 | 6.4939 | 6.6012 | 6.7830 |
| (0.167, 0.333, 0) | 3.9493 | 4.0796 | 4.3468 | 6.5311 | 6.5882 | 6.7986 |
| (0.5, 0.5, 0) | 3.9617 | 4.0976 | 4.3468 | 6.4741 | 6.5726 | 6.8057 |
| (0.167, 0, 0.5) | 3.9236 | 4.0766 | 4.3327 | 6.4187 | 6.6374 | 6.6901 |
| (0.333, 0.333, −0.25) | 3.9556 | 4.0915 | 4.3454 | 6.5000 | 6.5789 | 6.7808 |
| (0.5, 0.333, 0.25) | 3.9431 | 4.0910 | 4.3453 | 6.4953 | 6.5973 | 6.7838 |
| (0, 0.167, 0.5) | 3.9287 | 4.0741 | 4.3441 | 6.4571 | 6.5979 | 6.7340 |
| (0, 0, 0.25) | 3.9405 | 4.0666 | 4.3308 | 6.4208 | 6.6007 | 6.6885 |
| (0.167, −0.167, 0.5) | 3.9041 | 4.0812 | 4.3433 | 6.4831 | 6.6137 | 6.7850 |
| (0.5, 0.333, −0.25) | 3.9469 | 4.0990 | 4.3433 | 6.4885 | 6.5916 | 6.7975 |
| (0.333, 0.333, 0.25) | 3.9535 | 4.0876 | 4.3431 | 6.5157 | 6.5968 | 6.7574 |
| (0, 0.167, −0.25) | 3.9311 | 4.0722 | 4.3411 | 6.4448 | 6.5924 | 6.7529 |
| (0.5, 0.333, 0) | 3.9466 | 4.0932 | 4.3408 | 6.4911 | 6.5849 | 6.8007 |
| (0.167, −0.167, 0.25) | 3.9012 | 4.0799 | 4.3406 | 6.4647 | 6.6267 | 6.7896 |
| (0.167, −0.167, −0.25) | 3.9103 | 4.0758 | 4.3402 | 6.5139 | 6.6248 | 6.7666 |
| (0.333, 0.333, 0) | 3.9572 | 4.0884 | 4.3400 | 6.5073 | 6.5744 | 6.7865 |
| (0, 0.167, 0.25) | 3.9348 | 4.0694 | 4.3384 | 6.5048 | 6.6122 | 6.6956 |
| (0.167, 0.167, 0.5) | 3.9415 | 4.0772 | 4.3381 | 6.4614 | 6.6040 | 6.7251 |
| (0.333, −0.167, 0.5) | 3.8954 | 4.0914 | 4.3380 | 6.5386 | 6.5975 | 6.8147 |
| (0.167, −0.167, 0) | 3.9088 | 4.0742 | 4.3375 | 6.4903 | 6.6445 | 6.7734 |
| (0.333, −0.167, −0.25) | 3.8956 | 4.0850 | 4.3373 | 6.5339 | 6.6201 | 6.8120 |
| (0.333, −0.167, 0.25) | 3.8961 | 4.0905 | 4.3357 | 6.5216 | 6.6058 | 6.8241 |
| (0.167, 0.167, −0.25) | 3.9471 | 4.0750 | 4.3354 | 6.4591 | 6.5762 | 6.7809 |
| (0, 0.167, 0) | 3.9374 | 4.0672 | 4.3353 | 6.4852 | 6.6091 | 6.7213 |
| (0.333, −0.167, 0) | 3.8958 | 4.0838 | 4.3351 | 6.5198 | 6.6250 | 6.8239 |
| (0.167, 0, 0.25) | 3.9245 | 4.0727 | 4.3286 | 6.4311 | 6.6420 | 6.7001 |
| (0.5, 0.167, 0.5) | 3.9096 | 4.0951 | 4.3328 | 6.5147 | 6.6133 | 6.7945 |
| (0.333, 0.167, 0.5) | 3.9310 | 4.0879 | 4.3321 | 6.4765 | 6.6126 | 6.7883 |
| (0.5, 0.167, 0.25) | 3.9044 | 4.0883 | 4.3321 | 6.5100 | 6.6165 | 6.7945 |
| (0.167, 0.167, 0.25) | 3.9449 | 4.0727 | 4.3320 | 6.4945 | 6.6313 | 6.6850 |
| (0.5, 0.167, −0.25) | 3.9137 | 4.0942 | 4.3299 | 6.5159 | 6.6012 | 6.8004 |
| (0.167, 0.167, 0) | 3.9508 | 4.0702 | 4.3292 | 6.4896 | 6.5876 | 6.7677 |
| (0.5, 0.167, 0) | 3.9093 | 4.0871 | 4.3292 | 6.5110 | 6.6039 | 6.8016 |
| (0.333, 0.167, −0.25) | 3.9374 | 4.0864 | 4.3291 | 6.4783 | 6.5928 | 6.8222 |
| (0.167, 0, −0.25) | 3.9319 | 4.0716 | 4.3289 | 6.4475 | 6.5976 | 6.7387 |
| (0.333, 0.167, 0.25) | 3.9295 | 4.0822 | 4.3284 | 6.4871 | 6.6152 | 6.7683 |
| (0.333, 0, 0.5) | 3.9002 | 4.0882 | 4.3275 | 6.4891 | 6.6148 | 6.7724 |
| (0, 0, 0) | 3.9471 | 4.0614 | 4.3259 | 6.4516 | 6.5965 | 6.7026 |
| (0.333, 0, 0.25) | 3.8933 | 4.0841 | 4.3258 | 6.4832 | 6.6196 | 6.7988 |
| (0.333, 0.167, 0) | 3.9369 | 4.0804 | 4.3255 | 6.4878 | 6.5938 | 6.7986 |
| (0.333, 0, −0.25) | 3.9068 | 4.0836 | 4.3254 | 6.5106 | 6.5836 | 6.7963 |
| (0.5, 0, 0.5) | 3.8875 | 4.0945 | 4.3254 | 6.5590 | 6.5828 | 6.7646 |
| (0.167, 0, 0) | 3.9336 | 4.0672 | 4.3249 | 6.4609 | 6.6044 | 6.7594 |
| (0.5, 0, 0.25) | 3.8867 | 4.0900 | 4.3246 | 6.5415 | 6.5926 | 6.7770 |
| (0.5, 0, 0) | 3.8844 | 4.0852 | 4.3239 | 6.5280 | 6.5996 | 6.7886 |
| (0.333, 0, 0) | 3.9025 | 4.0790 | 4.3238 | 6.4996 | 6.5957 | 6.8250 |

BoltzTraP2 returned 4.3704 eV for the valence band's top and 6.3940 eV for the conduction band's bottom. Their difference is a gap of 2.024 eV, against 2.017 eV in the run that relaxed the cell, which had rVV10 and other settings. A semilocal gap is too narrow, and a hybrid functional widens it by mixing in exact exchange. In separate runs in our DFT code, the dielectric-dependent hybrid of r²SCAN made this state's gap 2.289 eV wider than r²SCAN did, so for transport the two sides were moved that much further apart. That matters only for carriers that heat excites across it, and leaves the masses as they are.

A series can swing between its points, so 40 further k-points beside the edges were calculated and kept out of the fit:

| k | V1 calculated | V1 fitted | C1 calculated | C1 fitted |
| --- | --- | --- | --- | --- |
| (0.005, −0.012, 0.239) | 4.3307 | 4.3307 | 6.4204 | 6.4203 |
| (−0.026, −0.009, 0.278) | 4.3318 | 4.3317 | 6.4160 | 6.4159 |
| (−0.016, 0.032, 0.179) | 4.3289 | 4.3289 | 6.4432 | 6.4446 |
| (−0.068, 0.059, 0.307) | 4.3335 | 4.3335 | 6.4383 | 6.4408 |
| (0.005, −0.012, 0.489) | 4.3358 | 4.3357 | 6.3942 | 6.3942 |
| (−0.026, −0.009, −0.472) | 4.3355 | 4.3355 | 6.3950 | 6.3950 |
| (−0.016, 0.032, 0.429) | 4.3355 | 4.3355 | 6.4023 | 6.4025 |
| (−0.068, 0.059, −0.443) | 4.3367 | 4.3367 | 6.4064 | 6.4067 |
| (0.005, 0.155, −0.261) | 4.3402 | 4.3402 | 6.4396 | 6.4400 |
| (−0.026, 0.158, −0.222) | 4.3398 | 4.3398 | 6.4442 | 6.4443 |
| (−0.016, 0.199, −0.321) | 4.3463 | 4.3462 | 6.4550 | 6.4529 |
| (−0.068, 0.226, −0.193) | 4.3463 | 4.3462 | 6.4664 | 6.4634 |
| (0.005, 0.322, 0.489) | 4.3601 | 4.3602 | 6.5085 | 6.5085 |
| (−0.026, 0.325, −0.472) | 4.3609 | 4.3610 | 6.4997 | 6.4987 |
| (−0.016, 0.365, 0.429) | 4.3638 | 4.3638 | 6.5120 | 6.5118 |
| (−0.068, 0.392, −0.443) | 4.3660 | 4.3660 | 6.4992 | 6.4976 |
| (0.005, 0.488, 0.239) | 4.3652 | 4.3652 | 6.4881 | 6.4881 |
| (−0.026, 0.491, 0.278) | 4.3667 | 4.3667 | 6.4922 | 6.4919 |
| (−0.016, −0.468, 0.179) | 4.3637 | 4.3637 | 6.4782 | 6.4785 |
| (−0.068, −0.441, 0.307) | 4.3663 | 4.3662 | 6.4954 | 6.4977 |
| (0.005, 0.488, 0.489) | 4.3703 | 4.3703 | 6.5050 | 6.5051 |
| (−0.026, 0.491, −0.472) | 4.3701 | 4.3702 | 6.5048 | 6.5046 |
| (−0.016, −0.468, 0.429) | 4.3696 | 4.3696 | 6.5019 | 6.5021 |
| (−0.068, −0.441, −0.443) | 4.3675 | 4.3675 | 6.5145 | 6.5175 |
| (0.171, −0.012, 0.239) | 4.3287 | 4.3287 | 6.4331 | 6.4332 |
| (0.14, −0.009, 0.278) | 4.3301 | 4.3301 | 6.4225 | 6.4225 |
| (0.15, 0.032, 0.179) | 4.3263 | 4.3264 | 6.4429 | 6.4432 |
| (0.099, 0.059, 0.307) | 4.3310 | 4.3311 | 6.4282 | 6.4294 |
| (0.171, −0.012, 0.489) | 4.3328 | 4.3328 | 6.4215 | 6.4217 |
| (0.14, −0.009, −0.472) | 4.3336 | 4.3336 | 6.4143 | 6.4145 |
| (0.15, 0.032, 0.429) | 4.3322 | 4.3323 | 6.4142 | 6.4140 |
| (0.099, 0.059, −0.443) | 4.3348 | 4.3348 | 6.4071 | 6.4068 |
| (0.171, 0.488, 0.489) | 4.3664 | 4.3664 | 6.5310 | 6.5321 |
| (0.14, 0.491, −0.472) | 4.3679 | 4.3679 | 6.5224 | 6.5231 |
| (0.15, −0.468, 0.429) | 4.3664 | 4.3664 | 6.5184 | 6.5167 |
| (0.099, −0.441, −0.443) | 4.3683 | 4.3683 | 6.5115 | 6.5091 |
| (0.171, 0.488, −0.261) | 4.3642 | 4.3642 | 6.5163 | 6.5170 |
| (0.14, 0.491, −0.222) | 4.3641 | 4.3641 | 6.5043 | 6.5048 |
| (0.15, −0.468, −0.321) | 4.3664 | 4.3664 | 6.5156 | 6.5143 |
| (0.099, −0.441, −0.193) | 4.3633 | 4.3633 | 6.4958 | 6.4942 |

Over all the bands, weighted by how near each level is to its edge, the root mean square miss is 1.1 meV. The series doesn't overshoot the calculated edges.

### Valleys and band edges

A valley is a minimum of a band's distance from the gap. Minima with a barrier of under 15 meV between them count as one valley, which is placed at a point of symmetry if it holds one, and its depth is that of its lowest point. These lie within 0.3 eV of their edge. Copies are those that symmetry makes, less any that are joined in that way, and more copies or bands hold more carriers at the same energy.

| Carriers | k | Depth (eV) | Copies | Bands |
| --- | --- | --- | --- | --- |
| holes | (0, 0.5, 0.5) | 0.000 | 1 | 1 |
| holes | (0.5, 0.5, 0.5) | 0.270 | 1 | 1 |
| electrons | (0, 0, 0.5) | 0.000 | 1 | 1 |
| electrons | (−0.35, −0.483, 0.028) | 0.159 | 2 | 1 |
| electrons | (0, 0, 0.5) | 0.273 | 1 | 1 |

The highest valence band is 0.05 eV wide among the calculated points, and the lowest conduction band 0.17 eV.

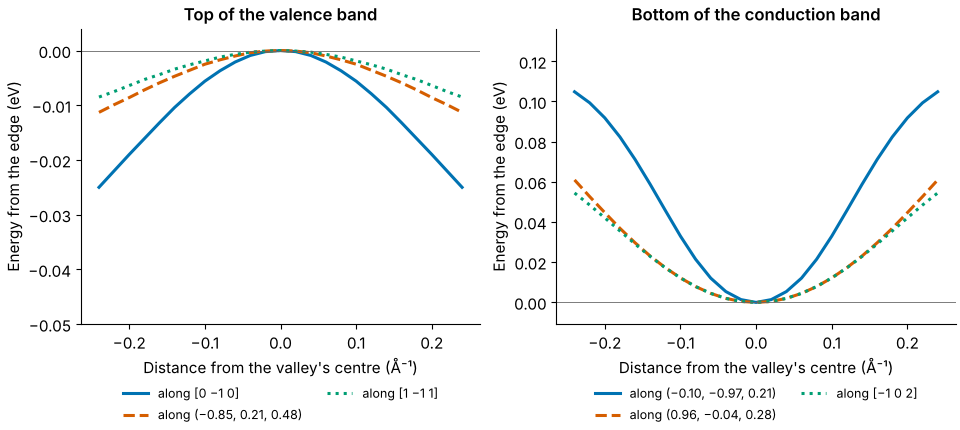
The interpolated bands of Sr4Cu8Si5Se3O24 (S8) near each edge, in r²SCAN, along the three principal axes of that side's conductivity. Thick lines are the band at the edge, and thin ones any of the next three that come into view. The two panels have their own scales.

The band at the holes' edge, in eV from that edge, through k = (0, 0.5, 0.5):

| Distance (Å⁻¹) | Along [0 −1 0] | Along (−0.85, 0.21, 0.48) | Along [1 −1 1] |
| --- | --- | --- | --- |
| −0.24 | −0.0250 | −0.0113 | −0.0085 |
| −0.22 | −0.0220 | −0.0099 | −0.0075 |
| −0.20 | −0.0190 | −0.0086 | −0.0064 |
| −0.18 | −0.0161 | −0.0072 | −0.0053 |
| −0.16 | −0.0132 | −0.0059 | −0.0044 |
| −0.14 | −0.0104 | −0.0047 | −0.0034 |
| −0.12 | −0.0079 | −0.0036 | −0.0026 |
| −0.10 | −0.0056 | −0.0025 | −0.0019 |
| −0.08 | −0.0037 | −0.0017 | −0.0012 |
| −0.06 | −0.0021 | −0.0010 | −0.0007 |
| −0.04 | −0.0009 | −0.0004 | −0.0003 |
| −0.02 | −0.0002 | −0.0001 | −0.0001 |
| 0.00 | 0.0000 | 0.0000 | 0.0000 |
| 0.02 | −0.0002 | −0.0001 | −0.0001 |
| 0.04 | −0.0009 | −0.0004 | −0.0003 |
| 0.06 | −0.0021 | −0.0010 | −0.0007 |
| 0.08 | −0.0037 | −0.0017 | −0.0012 |
| 0.10 | −0.0056 | −0.0025 | −0.0019 |
| 0.12 | −0.0079 | −0.0036 | −0.0026 |
| 0.14 | −0.0104 | −0.0047 | −0.0034 |
| 0.16 | −0.0132 | −0.0059 | −0.0044 |
| 0.18 | −0.0161 | −0.0072 | −0.0053 |
| 0.20 | −0.0190 | −0.0086 | −0.0064 |
| 0.22 | −0.0220 | −0.0099 | −0.0075 |
| 0.24 | −0.0250 | −0.0113 | −0.0085 |

Its rise is its mean move away from the gap at ±0.04 Å⁻¹, and a parabola has m/mₑ = 3.81 eV Å² × k² over that rise. These masses are the fitted series' at this one point, and the next section's average over all the warm carriers. A rise that is smaller than the fit's miss of 1.1 meV gives only a rough one.

| Along | Rise (meV) | Mass (mₑ) |
| --- | --- | --- |
| [0 −1 0] | 0.90 | 6.8 |
| (−0.85, 0.21, 0.48) | 0.40 | 15 |
| [1 −1 1] | 0.30 | 20 |

The band at the electrons' edge, in eV from that edge, through k = (0, 0, 0.5):

| Distance (Å⁻¹) | Along (−0.10, −0.97, 0.21) | Along (0.96, −0.04, 0.28) | Along [−1 0 2] |
| --- | --- | --- | --- |
| −0.24 | 0.1048 | 0.0609 | 0.0544 |
| −0.22 | 0.0993 | 0.0526 | 0.0484 |
| −0.20 | 0.0918 | 0.0446 | 0.0420 |
| −0.18 | 0.0823 | 0.0368 | 0.0355 |
| −0.16 | 0.0711 | 0.0296 | 0.0290 |
| −0.14 | 0.0587 | 0.0230 | 0.0228 |
| −0.12 | 0.0457 | 0.0172 | 0.0171 |
| −0.10 | 0.0329 | 0.0121 | 0.0121 |
| −0.08 | 0.0214 | 0.0078 | 0.0078 |
| −0.06 | 0.0120 | 0.0044 | 0.0044 |
| −0.04 | 0.0053 | 0.0019 | 0.0019 |
| −0.02 | 0.0013 | 0.0004 | 0.0004 |
| 0.00 | −0.0001 | −0.0001 | −0.0001 |
| 0.02 | 0.0013 | 0.0004 | 0.0004 |
| 0.04 | 0.0053 | 0.0019 | 0.0019 |
| 0.06 | 0.0120 | 0.0044 | 0.0044 |
| 0.08 | 0.0214 | 0.0078 | 0.0078 |
| 0.10 | 0.0329 | 0.0121 | 0.0121 |
| 0.12 | 0.0457 | 0.0172 | 0.0171 |
| 0.14 | 0.0587 | 0.0230 | 0.0228 |
| 0.16 | 0.0711 | 0.0296 | 0.0290 |
| 0.18 | 0.0823 | 0.0368 | 0.0355 |
| 0.20 | 0.0918 | 0.0446 | 0.0420 |
| 0.22 | 0.0993 | 0.0526 | 0.0484 |
| 0.24 | 0.1048 | 0.0609 | 0.0544 |

Its rises and masses are found in the same way.

| Along | Rise (meV) | Mass (mₑ) |
| --- | --- | --- |
| (−0.10, −0.97, 0.21) | 5.40 | 1.1 |
| (0.96, −0.04, 0.28) | 2.00 | 3.0 |
| [−1 0 2] | 2.00 | 3.0 |

### Effective masses

The mass that counts for conduction averages over every valley and band that the carriers occupy. With one time τ between collisions, σ = ne²τ/m, so the calculated σ/τ and n give the tensor 1/m without any knowledge of τ.

For holes at 300 K, BoltzTraP2 returned these densities and conductivities, with σ/τ in 10¹⁶ S/(m s):

| Fermi level into the band (eV) | Holes per cm³ | xx | xy | xz | yy | yz | zz |
| --- | --- | --- | --- | --- | --- | --- | --- |
| −0.300 | 1.16×10¹⁶ | 0.0003 | 0.0003 | 0.0000 | 0.0012 | 0.0001 | 0.0002 |
| −0.280 | 2.51×10¹⁶ | 0.0006 | 0.0006 | 0.0000 | 0.0027 | 0.0001 | 0.0004 |
| −0.260 | 5.45×10¹⁶ | 0.0013 | 0.0014 | 0.0000 | 0.0058 | 0.0002 | 0.0008 |
| −0.240 | 1.18×10¹⁷ | 0.0027 | 0.0030 | 0.0000 | 0.0125 | 0.0005 | 0.0018 |
| −0.220 | 2.56×10¹⁷ | 0.0059 | 0.0064 | 0.0001 | 0.0271 | 0.0012 | 0.0039 |
| −0.200 | 5.55×10¹⁷ | 0.0127 | 0.0140 | 0.0002 | 0.0587 | 0.0025 | 0.0083 |
| −0.180 | 1.20×10¹⁸ | 0.0276 | 0.0302 | 0.0005 | 0.1273 | 0.0054 | 0.0181 |
| −0.160 | 2.61×10¹⁸ | 0.0598 | 0.0655 | 0.0010 | 0.2757 | 0.0117 | 0.0392 |
| −0.140 | 5.64×10¹⁸ | 0.1293 | 0.1417 | 0.0021 | 0.5963 | 0.0253 | 0.0847 |
| −0.120 | 1.22×10¹⁹ | 0.2789 | 0.3058 | 0.0046 | 1.2867 | 0.0546 | 0.1825 |
| −0.100 | 2.63×10¹⁹ | 0.5985 | 0.6570 | 0.0100 | 2.7620 | 0.1168 | 0.3912 |
| −0.080 | 5.64×10¹⁹ | 1.2693 | 1.3970 | 0.0217 | 5.8633 | 0.2464 | 0.8274 |

Between those rows, the 1.0×10¹⁷ holes per cm³ of a net doping of 10¹⁷ have this σ/τ, in the same unit:

```
    0.002295     0.002514     0.000037
    0.002514     0.010585     0.000450
    0.000037     0.000450     0.001504
```

Dividing by ne²/mₑ = 0.2818, also in that unit, gives 1/m in 1/mₑ:

```
    0.00815     0.00892     0.00013
    0.00892     0.03756     0.00160
    0.00013     0.00160     0.00534
```

Its principal masses are 25 along [0 1 0], over 30 along (0.85, −0.21, −0.48) and over 30 along [1 −1 1]. The conductivity mass of grains side by side is their harmonic mean, 58.8 mₑ, which says only that the band is flat and its carriers are localised. The Fermi level lies 0.244 eV from the edge, inside the gap, where one parabolic band of free electrons would hold 1.97×10¹⁵ per cm³. The density-of-states mass is therefore (1.00×10¹⁷/1.97×10¹⁵)^(2/3) = 13.7 mₑ.

With four different tenths of the k-points left out of the fit, though never the two at the edges, the conductivity mass is 58.97, 58.89, 58.80 and 58.86. Its largest change, 0.20 mₑ, is taken as the error from the sampling.

For electrons at 300 K, BoltzTraP2 returned these densities and conductivities, with σ/τ in 10¹⁶ S/(m s):

| Fermi level into the band (eV) | Electrons per cm³ | xx | xy | xz | yy | yz | zz |
| --- | --- | --- | --- | --- | --- | --- | --- |
| −0.240 | 1.31×10¹⁶ | 0.0073 | 0.0010 | 0.0004 | 0.0157 | −0.0023 | 0.0058 |
| −0.220 | 2.83×10¹⁶ | 0.0159 | 0.0022 | 0.0008 | 0.0341 | −0.0050 | 0.0127 |
| −0.200 | 6.13×10¹⁶ | 0.0345 | 0.0047 | 0.0017 | 0.0739 | −0.0109 | 0.0275 |
| −0.180 | 1.33×10¹⁷ | 0.0747 | 0.0102 | 0.0036 | 0.1601 | −0.0237 | 0.0595 |
| −0.160 | 2.88×10¹⁷ | 0.1619 | 0.0221 | 0.0079 | 0.3470 | −0.0513 | 0.1290 |
| −0.140 | 6.24×10¹⁷ | 0.3507 | 0.0477 | 0.0171 | 0.7514 | −0.1112 | 0.2793 |
| −0.120 | 1.35×10¹⁸ | 0.7588 | 0.1029 | 0.0370 | 1.6254 | −0.2403 | 0.6039 |
| −0.100 | 2.92×10¹⁸ | 1.6389 | 0.2207 | 0.0799 | 3.5072 | −0.5181 | 1.3023 |
| −0.080 | 6.29×10¹⁸ | 3.5249 | 0.4672 | 0.1716 | 7.5285 | −1.1098 | 2.7914 |
| −0.060 | 1.35×10¹⁹ | 7.5163 | 0.9628 | 0.3650 | 15.9866 | −2.3460 | 5.9090 |
| −0.040 | 2.85×10¹⁹ | 15.7537 | 1.8731 | 0.7609 | 33.2174 | −4.8299 | 12.2002 |
| −0.020 | 5.89×10¹⁹ | 31.9916 | 3.2244 | 1.5283 | 66.2829 | −9.4642 | 24.0495 |

Between those rows, the 1.0×10¹⁷ electrons per cm³ of a net doping of 10¹⁷ have this σ/τ, in the same unit:

```
    0.056209     0.007667     0.002742
    0.007667     0.120481    -0.017829
    0.002742    -0.017829     0.044792
```

Dividing by ne²/mₑ = 0.2818, also in that unit, gives 1/m in 1/mₑ:

```
    0.19947     0.02721     0.00973
    0.02721     0.42755    -0.06327
    0.00973    -0.06327     0.15895
```

Its principal masses are 2.3 along (0.10, 0.97, −0.21), 5.0 along (0.96, −0.04, 0.28) and 7.1 along [−1 0 2]. The conductivity mass of grains side by side is their harmonic mean, 3.82 mₑ. The Fermi level lies 0.187 eV from the edge, inside the gap, where one parabolic band of free electrons would hold 1.79×10¹⁶ per cm³. The density-of-states mass is therefore (1.00×10¹⁷/1.79×10¹⁶)^(2/3) = 3.15 mₑ.

With four different tenths of the k-points left out of the fit, though never the two at the edges, the conductivity mass is 3.888, 3.828, 3.841 and 3.856. Its largest change, 0.071 mₑ, is taken as the error from the sampling. BoltzTraP2's four fits and sums, for both carriers, took 14 s on 4 CPUs (AMD EPYC).

Hotter carriers reach further from the edge, where a band is no longer a parabola and other valleys begin:

| Carriers | T (K) | Lightest | Middle | Heaviest | Conductivity mass | Density-of-states mass |
| --- | --- | --- | --- | --- | --- | --- |
| holes | 300 | 24.9 | over 30 | over 30 | over 30 | 13.7 |
| holes | 600 | over 30 | over 30 | over 30 | over 30 | 9.25 |
| holes | 900 | over 30 | over 30 | over 30 | over 30 | 7.03 |
| electrons | 300 | 2.25 | 4.97 | 7.11 | 3.82 | 3.15 |
| electrons | 600 | 5.28 | 8.90 | 17.1 | 8.33 | 4.08 |
| electrons | 900 | 8.14 | 13.5 | 27.7 | 12.9 | 4.29 |

### The undoped crystal

A band holds carriers as N = 2(m kT/2πħ²)^(3/2) levels at its edge would, with m the density-of-states mass above. Heat then excites nᵢ = √(N_c N_v) exp(−E_g/2kT) of each kind. The gap is 2.024 + 2.289 = 4.313 eV, with the correction from the dielectric-dependent hybrid of r²SCAN, and is kept at its value for atoms at rest. Hybrids differ in how much exact exchange they mix in, and so in the gap. In the calculation of this polymorph's optics, HSE06 widens it by 3.283 − 2.008 = 1.275 eV. That would multiply nᵢ at 300 K by exp((2.289 − 1.275) eV/2kT), which is about 3.3×10⁸, and shows how uncertain nᵢ is.

| T (K) | N_c (per cm³) | N_v (per cm³) | E_g/2kT | nᵢ (per cm³) | Fermi level above the valence top (eV) |
| --- | --- | --- | --- | --- | --- |
| 300 | 1.40×10²⁰ | 1.27×10²¹ | 83.41 | 2.52×10⁻¹⁶ | 2.185 |
| 600 | 5.85×10²⁰ | 2.00×10²¹ | 41.70 | 835 | 2.188 |
| 900 | 1.16×10²¹ | 2.43×10²¹ | 27.80 | 1.41×10⁹ | 2.185 |

### Limits

A mass's error bar is its largest change when a tenth of the k-points is left out of the fit. That covers the sampling alone, and not the functional or the model. Spin–orbit coupling is left out of S8, though heavy elements make up much of a band edge in the run that relaxed the cell, so that side's mass is uncertain. No Boltzmann mobility is given for holes. The holes' conductivity mass is over 3 electron masses, so they would go only about an atomic spacing between collisions, and band transport doesn't describe them. No Boltzmann mobility is given for electrons. The electrons' conductivity mass is over 3 electron masses, so they would go only about an atomic spacing between collisions, and band transport doesn't describe them. Whether the crystal can be doped is a question for its defects.

## Thermoelectric transport in Sr4Cu8Si5Se3O24 (S8)

The bands are VASP's, in r²SCAN, with a Hubbard U where the polymorph has one.

The values are those of state S8, which stands for the polymorph. The bands, and any rates of scattering, are those of the calculation of the carriers.

### From the bands alone

The Seebeck coefficient S is the mean entropy that a carrier takes with it, over its charge. It depends on how the time between collisions changes with energy, and not on its size, so with few carriers, all of one kind, the bands nearly settle it. Rigid bands are filled to each doping. Two simple models show how much it hangs on the scattering: one time for all carriers, and a rate in proportion to the density of states, as sound waves give. σ/τ is the conductivity for each second of that one time. A mean S is tr(σS)/tr σ, in which each direction counts by its conductivity, so off-diagonal terms can put it outside the three entries shown. The second model's rate can turn the sign of S, which is that model's doing and no prediction. Where heat excites about as many carriers as the doping gives, electrons and holes cancel in S, which then hangs on the gap and on the ratio of their times.

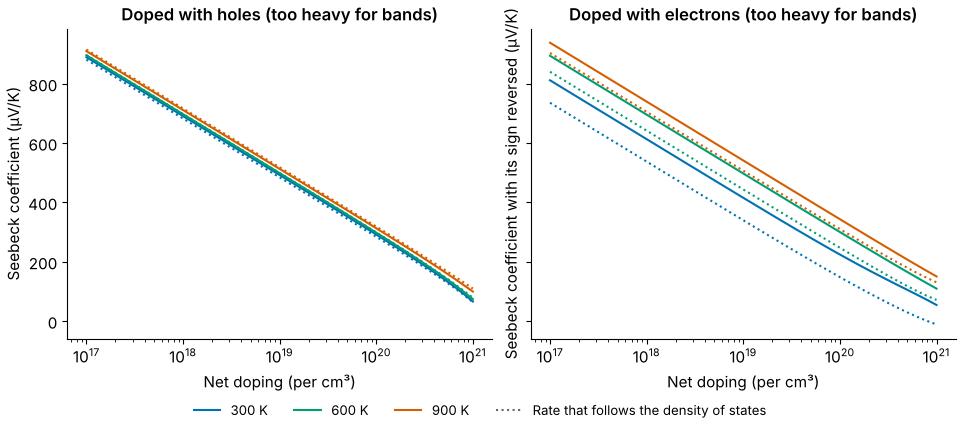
The Seebeck coefficient of Sr4Cu8Si5Se3O24 (S8) from its bands alone, for grains side by side. Solid lines give every carrier the same time between collisions, and dotted ones a rate of scattering in proportion to the density of states. Where the carriers are too heavy for bands, the values are only formal.

With holes, which are too heavy for band transport, so that these are formal values, BoltzTraP2's sums give the following, with S in μV/K:

| T (K) | Net doping per cm³ | Fermi level into the band (eV) | S xx | S yy | S zz | Mean S | Mean S in the second model | σ/τ (S/(m s)) |
| --- | --- | --- | --- | --- | --- | --- | --- | --- |
| 300 | 10¹⁷ | −0.244 | +885 | +889 | +879 | +890 | +881 | 4.79×10¹³ |
| 300 | 3×10¹⁷ | −0.216 | +790 | +795 | +784 | +795 | +787 | 1.44×10¹⁴ |
| 300 | 10¹⁸ | −0.185 | +686 | +691 | +680 | +691 | +683 | 4.79×10¹⁴ |
| 300 | 3×10¹⁸ | −0.156 | +592 | +596 | +586 | +596 | +588 | 1.44×10¹⁵ |
| 300 | 10¹⁹ | −0.125 | +488 | +492 | +482 | +493 | +484 | 4.78×10¹⁵ |
| 300 | 3×10¹⁹ | −0.097 | +393 | +397 | +387 | +397 | +389 | 1.42×10¹⁶ |
| 300 | 10²⁰ | −0.065 | +287 | +291 | +281 | +292 | +284 | 4.64×10¹⁶ |
| 300 | 3×10²⁰ | −0.034 | +187 | +191 | +182 | +192 | +186 | 1.30×10¹⁷ |
| 300 | 10²¹ | +0.005 | +62 | +65 | +58 | +66 | +64 | 3.24×10¹⁷ |
| 600 | 10¹⁷ | −0.512 | +900 | +895 | +892 | +896 | +896 | 2.41×10¹³ |
| 600 | 3×10¹⁷ | −0.455 | +805 | +801 | +798 | +801 | +802 | 7.24×10¹³ |
| 600 | 10¹⁸ | −0.393 | +701 | +697 | +694 | +698 | +698 | 2.41×10¹⁴ |
| 600 | 3×10¹⁸ | −0.336 | +607 | +602 | +599 | +603 | +603 | 7.23×10¹⁴ |
| 600 | 10¹⁹ | −0.274 | +503 | +498 | +495 | +499 | +499 | 2.41×10¹⁵ |
| 600 | 3×10¹⁹ | −0.217 | +408 | +403 | +400 | +404 | +404 | 7.17×10¹⁵ |
| 600 | 10²⁰ | −0.153 | +302 | +297 | +295 | +298 | +299 | 2.34×10¹⁶ |
| 600 | 3×10²⁰ | −0.093 | +204 | +198 | +195 | +198 | +200 | 6.56×10¹⁶ |
| 600 | 10²¹ | −0.016 | +85 | +73 | +72 | +74 | +78 | 1.66×10¹⁷ |
| 900 | 10¹⁷ | −0.783 | +933 | +912 | +910 | +910 | +915 | 1.59×10¹³ |
| 900 | 3×10¹⁷ | −0.698 | +838 | +817 | +816 | +815 | +821 | 4.78×10¹³ |
| 900 | 10¹⁸ | −0.605 | +735 | +713 | +712 | +712 | +717 | 1.59×10¹⁴ |
| 900 | 3×10¹⁸ | −0.519 | +640 | +619 | +617 | +617 | +622 | 4.78×10¹⁴ |
| 900 | 10¹⁹ | −0.426 | +536 | +515 | +513 | +513 | +518 | 1.59×10¹⁵ |
| 900 | 3×10¹⁹ | −0.340 | +442 | +420 | +418 | +418 | +423 | 4.74×10¹⁵ |
| 900 | 10²⁰ | −0.245 | +337 | +315 | +314 | +313 | +319 | 1.55×10¹⁶ |
| 900 | 3×10²⁰ | −0.155 | +242 | +217 | +216 | +215 | +221 | 4.36×10¹⁶ |
| 900 | 10²¹ | −0.043 | +141 | +103 | +103 | +100 | +110 | 1.14×10¹⁷ |

With four different tenths of the k-points left out of the fit, the mean S at 300 K and 10¹⁹ holes per cm³ is +492.6, +492.6, +492.5 and +492.6.

With electrons, which are too heavy for band transport, so that these are formal values, BoltzTraP2's sums give the following, with S in μV/K:

| T (K) | Net doping per cm³ | Fermi level into the band (eV) | S xx | S yy | S zz | Mean S | Mean S in the second model | σ/τ (S/(m s)) |
| --- | --- | --- | --- | --- | --- | --- | --- | --- |
| 300 | 10¹⁷ | −0.187 | −847 | −809 | −790 | −812 | −736 | 7.38×10¹⁴ |
| 300 | 3×10¹⁷ | −0.159 | −753 | −715 | −696 | −717 | −641 | 2.21×10¹⁵ |
| 300 | 10¹⁸ | −0.128 | −649 | −611 | −592 | −613 | −538 | 7.38×10¹⁵ |
| 300 | 3×10¹⁸ | −0.099 | −555 | −516 | −497 | −519 | −443 | 2.21×10¹⁶ |
| 300 | 10¹⁹ | −0.068 | −451 | −413 | −394 | −416 | −340 | 7.30×10¹⁶ |
| 300 | 3×10¹⁹ | −0.039 | −359 | −320 | −301 | −323 | −247 | 2.14×10¹⁷ |
| 300 | 10²⁰ | −0.005 | −260 | −219 | −203 | −225 | −148 | 6.63×10¹⁷ |
| 300 | 3×10²⁰ | +0.030 | −175 | −132 | −121 | −142 | −65 | 1.66×10¹⁸ |
| 300 | 10²¹ | +0.078 | −76 | −35 | −41 | −55 | +11 | 3.49×10¹⁸ |
| 600 | 10¹⁷ | −0.449 | −915 | −885 | −879 | −894 | −840 | 3.38×10¹⁴ |
| 600 | 3×10¹⁷ | −0.392 | −821 | −790 | −784 | −800 | −746 | 1.01×10¹⁵ |
| 600 | 10¹⁸ | −0.329 | −717 | −687 | −681 | −696 | −642 | 3.38×10¹⁵ |
| 600 | 3×10¹⁸ | −0.273 | −622 | −592 | −586 | −601 | −547 | 1.01×10¹⁶ |
| 600 | 10¹⁹ | −0.210 | −519 | −488 | −482 | −498 | −444 | 3.37×10¹⁶ |
| 600 | 3×10¹⁹ | −0.153 | −424 | −394 | −388 | −403 | −350 | 1.00×10¹⁷ |
| 600 | 10²⁰ | −0.089 | −321 | −290 | −285 | −300 | −247 | 3.23×10¹⁷ |
| 600 | 3×10²⁰ | −0.028 | −226 | −197 | −193 | −208 | −157 | 8.84×10¹⁷ |
| 600 | 10²¹ | +0.048 | −123 | −98 | −97 | −110 | −71 | 2.23×10¹⁸ |
| 900 | 10¹⁷ | −0.726 | −949 | −932 | −928 | −938 | −904 | 2.19×10¹⁴ |
| 900 | 3×10¹⁷ | −0.640 | −855 | −837 | −833 | −844 | −809 | 6.57×10¹⁴ |
| 900 | 10¹⁸ | −0.547 | −751 | −734 | −729 | −740 | −705 | 2.19×10¹⁵ |
| 900 | 3×10¹⁸ | −0.462 | −656 | −639 | −635 | −645 | −611 | 6.57×10¹⁵ |
| 900 | 10¹⁹ | −0.368 | −553 | −535 | −531 | −542 | −507 | 2.18×10¹⁶ |
| 900 | 3×10¹⁹ | −0.283 | −458 | −441 | −436 | −447 | −413 | 6.51×10¹⁶ |
| 900 | 10²⁰ | −0.188 | −354 | −337 | −333 | −344 | −310 | 2.13×10¹⁷ |
| 900 | 3×10²⁰ | −0.099 | −260 | −244 | −240 | −250 | −219 | 6.04×10¹⁷ |
| 900 | 10²¹ | +0.009 | −157 | −147 | −142 | −151 | −131 | 1.68×10¹⁸ |

With four different tenths of the k-points left out of the fit, the mean S at 300 K and 10¹⁹ electrons per cm³ is −415.9, −414.1, −415.4 and −415.2.

### Limits

The error bar on a Seebeck coefficient from the bands alone is its largest change when a tenth of the k-points is left out of the fit. That covers the sampling alone, and not the functional or the model. Spin–orbit coupling is left out of S8, though heavy elements make up much of a band edge in the run that relaxed the cell, so that side's mass is uncertain. No power factor is given for holes. The holes' conductivity mass is over 3 electron masses, so they would go only about an atomic spacing between collisions, and band transport doesn't describe them. No power factor is given for electrons. The electrons' conductivity mass is over 3 electron masses, so they would go only about an atomic spacing between collisions, and band transport doesn't describe them. The holes are so heavy that they may hop, and the Seebeck coefficient of a band then doesn't apply. The electrons are so heavy that they may hop, and the Seebeck coefficient of a band then doesn't apply. The bands are taken as rigid, and as they are at 0 K. Whether the crystal can be doped so far, or survives these temperatures, isn't decided here.
